# Simulated properties of VXe2Se3N, polymorph S1

The nominal charges in VXe2Se3N are V +5, Xe +2, Se -2 and N -3. A structure search gave the polymorphs and their orderings their names. “The learned potential” is the interatomic potential of that search. PET-MAD and PET-OMat are open learned potentials, and are named wherever they're used. Our DFT code, like VASP, is a plane-wave DFT code. These logs supplement a report on the compound, whose other calculations supply the inputs that aren't derived here.

S1, an ordered state, as partly relaxed in r²SCAN+rVV10 with no U, in fractional coordinates:
P1; a 6.908, b 11.347, c 23.977, α 98.0, β 96.1, γ 100.8
V 0.762 0.159 0.634
V 0.613 0.421 0.756
V 0.259 0.158 0.634
V 0.503 0.981 0.761
V 0.115 0.718 0.638
V 0.017 0.982 0.761
V 0.658 0.720 0.639
V 0.154 0.422 0.757
Se 0.441 0.600 0.786
Se 0.722 0.955 0.680
Se 0.947 0.035 0.568
Se 0.420 0.748 0.716
Se 0.403 0.384 0.831
Se 0.372 0.761 0.570
Se 0.939 0.574 0.798
Se 0.215 0.953 0.678
Se 0.450 0.037 0.569
Se 0.548 0.186 0.716
Se 0.898 0.378 0.825
Se 0.516 0.244 0.571
Se 0.822 0.102 0.825
Se 0.348 0.391 0.673
Se 0.332 0.566 0.598
Se 0.056 0.187 0.717
Se 0.754 0.896 0.823
Se 0.014 0.245 0.571
Se 0.324 0.105 0.828
Se 0.848 0.392 0.678
Se 0.828 0.541 0.607
Se 0.924 0.749 0.722
Se 0.256 0.896 0.825
Se 0.867 0.756 0.564
Xe 0.930 0.460 0.443
Xe 0.203 0.281 0.972
Xe 0.671 0.070 0.413
Xe 0.951 0.777 0.141
Xe 0.350 0.560 0.110
Xe 0.363 0.687 0.948
Xe 0.505 0.818 0.258
Xe 0.114 0.178 0.135
Xe 0.913 0.601 0.283
Xe 0.803 0.509 0.986
Xe 0.093 0.862 0.429
Xe 0.672 0.220 0.257
Xe 0.514 0.959 0.098
Xe 0.977 0.905 0.983
Xe 0.110 0.038 0.291
Xe 0.501 0.652 0.409
N 0.670 0.159 0.984
N 0.257 0.389 0.287
N 0.339 0.443 0.259
N 0.587 0.074 0.958
N 0.784 0.401 0.130
N 0.356 0.305 0.416
N 0.258 0.238 0.435
N 0.661 0.325 0.110
V has 7 or 8 Se at 2.46–2.68 Å; N–N contacts of 1.10 Å; Se–Se contacts of 2.30–2.79 Å.
By those neighbours, the V polyhedra share corners, edges and faces with one another and form chains; no two Xe share an anion. All the bonds between cations and anions together form isolated groups and chains.

A calculation below may use another cell or other axes, or relax the structure again.

## The Hubbard U of VXe2Se3N, polymorph S1

Semilocal functionals spread the electrons of a partly filled d or f shell too far, because each electron partly repels itself. DFT+U adds a penalty on fractional occupations of that shell, and its strength U has to come from somewhere. Here it is calculated in two ways, in VASP 6.6.1 with r²SCAN.

The structure is polymorph S1. These are its lattice vectors in Å, and its atoms with their fractional coordinates:

```
   6.9084   -0.0212   -0.0141
  -2.1009   11.1512    0.0410
  -2.5174   -3.9641   23.5128
1 N 0.6699 0.1594 0.9841
2 N 0.2574 0.3888 0.2872
3 N 0.3391 0.4430 0.2595
4 N 0.5875 0.0742 0.9577
5 N 0.7839 0.4008 0.1296
6 N 0.3557 0.3052 0.4165
7 N 0.2578 0.2384 0.4354
8 N 0.6613 0.3250 0.1101
9 V 0.7620 0.1593 0.6344
10 V 0.6133 0.4212 0.7562
11 V 0.2594 0.1582 0.6340
12 V 0.5030 0.9811 0.7610
13 V 0.1153 0.7181 0.6381
14 V 0.0171 0.9821 0.7608
15 V 0.6575 0.7199 0.6391
16 V 0.1540 0.4220 0.7567
17 Se 0.4409 0.5999 0.7864
18 Se 0.7217 0.9549 0.6798
19 Se 0.9467 0.0352 0.5684
20 Se 0.4204 0.7485 0.7164
21 Se 0.4027 0.3839 0.8308
22 Se 0.3720 0.7612 0.5698
23 Se 0.9386 0.5741 0.7976
24 Se 0.2153 0.9533 0.6776
25 Se 0.4499 0.0370 0.5688
26 Se 0.5484 0.1862 0.7164
27 Se 0.8985 0.3784 0.8251
28 Se 0.5157 0.2440 0.5707
29 Se 0.8215 0.1025 0.8252
30 Se 0.3483 0.3910 0.6733
31 Se 0.3321 0.5662 0.5980
32 Se 0.0562 0.1870 0.7167
33 Se 0.7540 0.8955 0.8228
34 Se 0.0139 0.2449 0.5710
35 Se 0.3240 0.1054 0.8280
36 Se 0.8485 0.3920 0.6783
37 Se 0.8284 0.5415 0.6075
38 Se 0.9238 0.7488 0.7218
39 Se 0.2559 0.8956 0.8254
40 Se 0.8674 0.7561 0.5637
41 Xe 0.9302 0.4597 0.4427
42 Xe 0.2034 0.2806 0.9719
43 Xe 0.6710 0.0698 0.4129
44 Xe 0.9505 0.7769 0.1409
45 Xe 0.3500 0.5596 0.1099
46 Xe 0.3635 0.6865 0.9476
47 Xe 0.5051 0.8183 0.2583
48 Xe 0.1137 0.1784 0.1352
49 Xe 0.9132 0.6014 0.2829
50 Xe 0.8027 0.5089 0.9858
51 Xe 0.0930 0.8616 0.4286
52 Xe 0.6719 0.2204 0.2570
53 Xe 0.5138 0.9590 0.0984
54 Xe 0.9766 0.9049 0.9832
55 Xe 0.1099 0.0378 0.2912
56 Xe 0.5010 0.6525 0.4090
```

### The U that matches a hybrid functional

A hybrid functional removes part of the same self-interaction error as a U does, with no parameter for each element. So one way to fix U is to ask at which value r²SCAN+U leaves the same moment on the open shell as HSE06 does. That moment measures how far the shell's electrons are shared with its neighbours. All these runs have the cell of 56 atoms, a 2×1×1 k-mesh and a cutoff of 500 eV, so that they can be compared directly. The U has Dudarev's form, in which it stands for U − J. Every run starts from the orbitals at U = 4 eV, directly or through its neighbours in U, and is restarted if it doesn't settle, sometimes from free atoms. The inputs shown are excerpts, and the cycles shown are the last start's last. HSE06 has PRECFOCK = Fast. In the tables of moments, ion 9 is V, ion 10 is V, ion 11 is V, ion 12 is V, ion 13 is V, ion 14 is V, ion 15 is V, ion 16 is V.

#### r²SCAN+U at U = 0 eV

```
DAV:  11    -0.945833530760E+03   -0.11609E-03   -0.29757E-04  2304   0.125E-01    0.613E-02
DAV:  12    -0.945833552881E+03   -0.22121E-04   -0.17110E-04  1744   0.107E-01
   1 F= -.94583355E+03 E0= -.94580853E+03  d E =-.500503E-01  mag=     9.0547

 magnetization (x)
# of ion       s       p       d       f       tot
    9        0.008   0.008   1.109  -0.000   1.125
   10        0.009   0.010   1.308  -0.000   1.326
   11        0.008   0.009   1.076  -0.000   1.092
   12        0.008   0.008   1.077  -0.000   1.092
   13        0.009   0.010   1.328  -0.000   1.346
   14        0.007   0.009   1.021  -0.000   1.037
   15        0.009   0.010   1.347  -0.000   1.365
   16        0.009   0.010   1.345  -0.000   1.364
```

| Spin | Highest filled level (eV) | Lowest empty level (eV) |
| --- | --- | --- |
| 1 | 0.8862 | 0.9644 |
| 2 | 0.8022 | 1.1563 |

The number of filled bands differs between k-points. A band crosses the Fermi level on this mesh, so there is no gap.

#### r²SCAN+U at U = 2 eV

```
DAV:  16    -0.933713927015E+03   -0.60178E-04   -0.29412E-04  1984   0.823E-02    0.268E-02
DAV:  17    -0.933713970263E+03   -0.43248E-04   -0.31878E-04  1856   0.695E-02
   1 F= -.93371397E+03 E0= -.93369084E+03  d E =-.462574E-01  mag=    10.1409

 magnetization (x)
# of ion       s       p       d       f       tot
    9        0.009   0.011   1.321  -0.000   1.341
   10        0.009   0.011   1.378  -0.000   1.398
   11        0.009   0.011   1.317  -0.000   1.337
   12        0.009   0.011   1.314  -0.000   1.334
   13        0.010   0.012   1.540  -0.000   1.561
   14        0.009   0.011   1.317  -0.000   1.338
   15        0.010   0.011   1.488  -0.000   1.508
   16        0.010   0.012   1.582  -0.000   1.603
```

| Spin | Highest filled level (eV) | Lowest empty level (eV) |
| --- | --- | --- |
| 1 | 0.6407 | 0.8213 |
| 2 | 0.5886 | 0.8391 |

The number of filled bands differs between k-points. A band crosses the Fermi level on this mesh, so there is no gap.

#### r²SCAN+U at U = 4 eV

```
ENCUT = 500
LASPH = True
LMAXMIX = 6
EDIFF = 5.6e-05
ISMEAR = 0
SIGMA = 0.1
ISPIN = 2
LDAU = True
LDAUTYPE = 2
LDAUL = -1 2 -1 -1
LDAUU = 0 4 0 0
LDAUJ = 0 0 0 0
METAGGA = R2SCAN
ISTART = 0
ICHARG = 2
```

```
DAV:  24    -0.922748640757E+03   -0.11905E-02   -0.19445E-03  2776   0.251E-01    0.124E-01
DAV:  25    -0.922748654335E+03   -0.13577E-04   -0.50171E-04  2512   0.102E-01
   1 F= -.92274865E+03 E0= -.92273125E+03  d E =-.348099E-01  mag=    11.2037

 magnetization (x)
# of ion       s       p       d       f       tot
    9        0.011   0.014   1.541  -0.000   1.565
   10        0.011   0.012   1.588  -0.000   1.610
   11        0.011   0.014   1.541  -0.000   1.565
   12        0.011   0.014   1.532  -0.000   1.556
   13        0.011   0.012   1.741  -0.000   1.764
   14        0.011   0.013   1.536  -0.000   1.560
   15        0.011   0.012   1.697  -0.000   1.720
   16        0.011   0.012   1.752  -0.000   1.774
```

| Spin | Highest filled level (eV) | Lowest empty level (eV) |
| --- | --- | --- |
| 1 | 0.4243 | 0.6239 |
| 2 | 0.4819 | 0.6666 |

The number of filled bands differs between k-points. A band crosses the Fermi level on this mesh, so there is no gap.

#### r²SCAN+U at U = 6 eV

```
DAV:  23    -0.913245128118E+03   -0.57922E-04   -0.27350E-04  2064   0.607E-02    0.152E-02
DAV:  24    -0.913245154902E+03   -0.26785E-04   -0.32916E-05  1432   0.737E-02
   1 F= -.91324515E+03 E0= -.91322234E+03  d E =-.456339E-01  mag=    13.8884

 magnetization (x)
# of ion       s       p       d       f       tot
    9        0.012   0.016   1.769  -0.000   1.798
   10        0.011   0.013   1.859   0.000   1.884
   11        0.012   0.017   1.738  -0.000   1.766
   12        0.012   0.016   1.768  -0.000   1.796
   13        0.011   0.013   1.847   0.000   1.872
   14        0.012   0.017   1.746  -0.000   1.774
   15        0.012   0.014   1.867   0.000   1.892
   16        0.011   0.014   1.851   0.000   1.875
```

| Spin | Highest filled level (eV) | Lowest empty level (eV) |
| --- | --- | --- |
| 1 | 0.3634 | 0.8968 |
| 2 | 0.4486 | 0.4923 |

The number of filled bands differs between k-points. A band crosses the Fermi level on this mesh, so there is no gap.

#### r²SCAN+U at U = 8 eV

```
DAV:  43    -0.904805741529E+03    0.91962E-04   -0.87250E-04  2872   0.138E-01    0.262E-01
DAV:  44    -0.904805713025E+03    0.28505E-04   -0.38903E-05  1464   0.683E-02
   1 F= -.90480571E+03 E0= -.90478569E+03  d E =-.400539E-01  mag=    13.9499

 magnetization (x)
# of ion       s       p       d       f       tot
    9        0.013   0.017   1.944  -0.000   1.974
   10        0.012   0.014   1.880   0.000   1.905
   11        0.012   0.017   1.847  -0.000   1.876
   12        0.013   0.017   1.942  -0.000   1.971
   13        0.011   0.013   1.867   0.000   1.892
   14        0.012   0.017   1.849  -0.000   1.878
   15        0.012   0.014   1.883   0.000   1.909
   16        0.011   0.014   1.869   0.000   1.894
```

| Spin | Highest filled level (eV) | Lowest empty level (eV) |
| --- | --- | --- |
| 1 | 0.3688 | 0.8337 |
| 2 | 0.4726 | 0.5305 |

The number of filled bands differs between k-points. A band crosses the Fermi level on this mesh, so there is no gap.

#### r²SCAN+U at U = 10 eV

```
DAV:  38    -0.897446541460E+03    0.14415E-03   -0.31695E-04  2280   0.761E-02    0.231E-01
DAV:  39    -0.897446554913E+03   -0.13453E-04   -0.21365E-05  1536   0.442E-02
   1 F= -.89744655E+03 E0= -.89742672E+03  d E =-.396715E-01  mag=    13.9877

 magnetization (x)
# of ion       s       p       d       f       tot
    9        0.013   0.018   2.095  -0.000   2.125
   10        0.012   0.013   1.878   0.000   1.903
   11        0.011   0.015   1.826  -0.000   1.852
   12        0.012   0.015   1.945  -0.000   1.972
   13        0.011   0.013   1.873   0.000   1.898
   14        0.011   0.015   1.836  -0.000   1.863
   15        0.012   0.014   1.881   0.000   1.907
   16        0.011   0.014   1.870   0.000   1.895
```

| Spin | Highest filled level (eV) | Lowest empty level (eV) |
| --- | --- | --- |
| 1 | 0.2997 | 0.6928 |
| 2 | 0.4518 | 0.5042 |

The number of filled bands differs between k-points. A band crosses the Fermi level on this mesh, so there is no gap.

#### HSE06

```
ENCUT = 500
LASPH = True
LMAXMIX = 6
EDIFF = 0.000224
ISMEAR = 0
SIGMA = 0.1
ISPIN = 2
GGA = PE
LHFCALC = True
HFSCREEN = 0.20787
PRECFOCK = Fast
ISTART = 1
ICHARG = 0
```

```
DAV:  22    -0.310424767896E+03   -0.23437E-03   -0.10195E-03  1904   0.160E-01    0.212E-01
DAV:  23    -0.310424987394E+03   -0.21950E-03   -0.11711E-03  1840   0.146E-01
   1 F= -.31042499E+03 E0= -.31041421E+03  d E =-.215583E-01  mag=     9.9988

 magnetization (x)
# of ion       s       p       d       f       tot
    9        0.007   0.010   1.248  -0.000   1.264
   10        0.008   0.009   1.271  -0.000   1.288
   11        0.007   0.010   1.248  -0.000   1.265
   12        0.007   0.010   1.246  -0.000   1.263
   13        0.008   0.012   1.607  -0.000   1.626
   14        0.007   0.010   1.255  -0.000   1.273
   15        0.008   0.011   1.373  -0.000   1.392
   16        0.008   0.011   1.559  -0.000   1.578
```

| Spin | Highest filled level (eV) | Lowest empty level (eV) |
| --- | --- | --- |
| 1 | 0.5220 | 0.6282 |
| 2 | 0.3383 | 0.7856 |

The number of filled bands differs between k-points. A band crosses the Fermi level on this mesh, so there is no gap.

#### The start of HSE06

HSE06 ran beside the scan, and went on from a run at U = 4 eV of its own, which had the same input and ended as follows.

```
DAV:  39    -0.922742140276E+03   -0.71042E-04   -0.87558E-04  2805   0.144E-01    0.228E-02
DAV:  40    -0.922742193726E+03   -0.53450E-04   -0.41558E-04  2685   0.881E-02
   1 F= -.92274219E+03 E0= -.92271046E+03  d E =-.634615E-01  mag=    11.6546

 magnetization (x)
# of ion       s       p       d       f       tot
    9        0.011   0.014   1.549  -0.000   1.574
   10        0.011   0.012   1.698  -0.000   1.720
   11        0.011   0.014   1.541  -0.000   1.565
   12        0.011   0.014   1.545  -0.000   1.569
   13        0.011   0.012   1.756  -0.000   1.779
   14        0.011   0.014   1.545  -0.000   1.569
   15        0.011   0.012   1.732  -0.000   1.755
   16        0.011   0.012   1.758  -0.000   1.781
```

Its energy differs from the scan's at that U by 0.02 eV per cell, so the two may fill their orbitals differently.

#### Matching

Every run is a metal, so the gap fixes no U.

V's mean moment is 1.3509 μB in HSE06, and 1.2014 and 1.4071 at U = 0 and 2 eV. So U = 0 + 2 × (1.3509 − 1.2014) / (1.4071 − 1.2014) = 1.45 eV. Atom by atom the same working gives 1.31, none, 1.43, 1.43, 2.67, 1.58, 0.37, 1.81, and those that match have a standard deviation of 0.63 eV. The moment changes by 0.1028 μB per eV there, so its last printed digit is worth 0.01 eV. In quadrature these give ± 0.63 eV, which is numerical only.

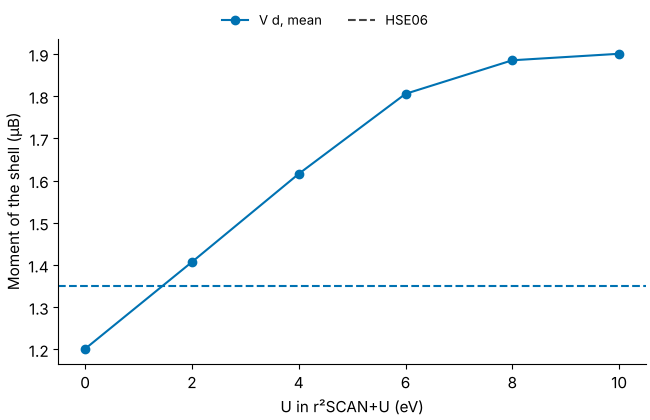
The open shell's moment in r²SCAN+U against U. The dashed lines are HSE06's values on the same cell and k-mesh.

### Linear response

The exact energy is straight between whole numbers of electrons, and a semilocal functional's is curved. DFT+U assumes that the same should hold for one shell. Linear response measures that curvature. The levels of one atom's shell are lowered by a small amount α, and the shell's electrons N are counted. With the density held the answer is χ₀ = dN/dα, which comes from the orbitals mixing anew, and in a metal also from their refilling. Once the density is self-consistent it is χ, which the electrons' repulsion has made smaller. Then U = 1/χ − 1/χ₀. In VASP the shift is LDAUTYPE = 3, whose LDAUU and LDAUJ lower the two spins' levels. It can't be joined with a U, so the state that answers is plain r²SCAN's. A meta-GGA's potential depends on the kinetic-energy density too, so that is held along with the density. The occupation matrices are held with them, which is why the bare count is read from the table of charges. Only the shifted atom's own answer is inverted, and not the matrix over all sites.

#### V (atom 15), in a cell of 56 atoms

The cell is the primitive one, which puts the shifted atom's nearest image 6.91 Å away, and the k-mesh is 4×3×2. The shifted atom is made a species of its own, so these outputs number the ions anew, with it as ion 1. Of the other V, ion 50 lies 4.92 Å from it, ion 51 lies 4.68 Å from it, ion 52 lies 5.88 Å from it, ion 53 lies 4.23 Å from it, ion 54 lies 3.17 Å from it, ion 55 lies 4.1 Å from it, ion 56 lies 5.64 Å from it.

The main lines of the ground state's input and its cycles, both from its last start if it needed several, the shell's occupation matrix for each spin, and the charges and moments:

```
ENCUT = 500
LASPH = True
LMAXMIX = 6
EDIFF = 1.12e-06
ISMEAR = 0
SIGMA = 0.1
ISPIN = 2
METAGGA = R2SCAN
LDAU = True
LDAUTYPE = 3
LDAUL = 2 -1 -1 -1 2
LDAUU = 0 0 0 0 0
LDAUJ = 0 0 0 0 0
ISTART = 0
ICHARG = 2
```

```
       N       E                     dE             d eps       ncg     rms          rms(c)
DAV:   1     0.465879362573E+04    0.46588E+04   -0.16121E+05 16710   0.133E+03
DAV:   2     0.196287138886E+03   -0.44625E+04   -0.41854E+04 23055   0.644E+02
DAV:   3    -0.960343016982E+03   -0.11566E+04   -0.11130E+04 28380   0.436E+02
DAV:   4    -0.109457753157E+04   -0.13423E+03   -0.13023E+03 29010   0.174E+02
DAV:   5    -0.110743260080E+04   -0.12855E+02   -0.12446E+02 29340   0.605E+01
DAV:   6    -0.110929275488E+04   -0.18602E+01   -0.17912E+01 29340   0.170E+01    0.578E+01
DAV:   7    -0.943178606022E+03    0.16611E+03   -0.14854E+02 27090   0.747E+01    0.211E+01
DAV:   8    -0.945653151045E+03   -0.24745E+01   -0.28052E+01 27750   0.295E+01    0.180E+01
DAV:   9    -0.946185397168E+03   -0.53225E+00   -0.84835E+00 29055   0.140E+01    0.163E+01
DAV:  10    -0.945667553816E+03    0.51784E+00   -0.58522E+00 28500   0.130E+01    0.852E+00
DAV:  11    -0.945708603429E+03   -0.41050E-01   -0.26399E+00 28860   0.990E+00    0.534E+00
DAV:  12    -0.945693120078E+03    0.15483E-01   -0.51973E-01 28545   0.463E+00    0.366E+00
DAV:  13    -0.945769919076E+03   -0.76799E-01   -0.27869E-01 28410   0.288E+00    0.252E+00
DAV:  14    -0.945756620666E+03    0.13298E-01   -0.13155E-01 28185   0.256E+00    0.140E+00
DAV:  15    -0.945758591803E+03   -0.19711E-02   -0.64915E-02 29280   0.181E+00    0.858E-01
DAV:  16    -0.945755461309E+03    0.31305E-02   -0.19653E-02 29085   0.750E-01    0.502E-01
DAV:  17    -0.945754525258E+03    0.93605E-03   -0.10201E-02 28695   0.511E-01    0.319E-01
DAV:  18    -0.945753173717E+03    0.13515E-02   -0.33584E-03 29385   0.383E-01    0.216E-01
DAV:  19    -0.945750615881E+03    0.25578E-02   -0.33183E-03 28290   0.355E-01    0.149E-01
DAV:  20    -0.945749767819E+03    0.84806E-03   -0.28358E-03 27225   0.201E-01    0.123E-01
DAV:  21    -0.945748658634E+03    0.11092E-02   -0.65943E-04 28710   0.204E-01    0.606E-02
DAV:  22    -0.945747714200E+03    0.94443E-03   -0.11548E-03 26865   0.204E-01    0.482E-02
DAV:  23    -0.945747540748E+03    0.17345E-03   -0.15864E-03 26985   0.113E-01    0.411E-02
DAV:  24    -0.945747300709E+03    0.24004E-03   -0.18731E-04 28620   0.105E-01    0.275E-02
DAV:  25    -0.945747161160E+03    0.13955E-03   -0.30159E-04 26565   0.941E-02    0.243E-02
DAV:  26    -0.945747149943E+03    0.11217E-04   -0.33546E-04 27240   0.598E-02    0.168E-02
DAV:  27    -0.945747155006E+03   -0.50631E-05   -0.13438E-04 26490   0.343E-02    0.127E-02
DAV:  28    -0.945747150293E+03    0.47131E-05   -0.90108E-06 20295   0.205E-02    0.912E-03
DAV:  29    -0.945747145505E+03    0.47880E-05   -0.73480E-06 18525   0.175E-02    0.599E-03
DAV:  30    -0.945747142962E+03    0.25429E-05   -0.11756E-05 21360   0.152E-02    0.349E-03
DAV:  31    -0.945747142452E+03    0.51039E-06   -0.95806E-06 20115   0.117E-02
   1 F= -.94574714E+03 E0= -.94572202E+03  d E =-.502419E-01  mag=     8.5631
```

```
spin component  1
  0.3124 -0.0297  0.0008 -0.0032 -0.0418
 -0.0297  0.6050  0.1246 -0.0195  0.1338
  0.0008  0.1246  0.3662  0.0004 -0.0631
 -0.0032 -0.0195  0.0004  0.2689 -0.0085
 -0.0418  0.1338 -0.0631 -0.0085  0.3960
spin component  2
  0.1742  0.0097  0.0068 -0.0140  0.0097
  0.0097  0.0712 -0.0392  0.0088 -0.0476
  0.0068 -0.0392  0.0914  0.0020  0.0368
 -0.0140  0.0088  0.0020  0.1924  0.0043
  0.0097 -0.0476  0.0368  0.0043  0.0953
```

```
 total charge
# of ion       s       p       d       f       tot
    1        2.061   6.009   2.549   0.007  10.626
   50        2.057   6.006   2.556   0.007  10.627
   51        2.061   6.011   2.543   0.007  10.622
   52        2.058   6.009   2.556   0.008  10.631
   53        2.057   6.007   2.553   0.007  10.624
   54        2.061   6.011   2.548   0.007  10.627
   55        2.058   6.010   2.547   0.008  10.624
   56        2.061   6.010   2.547   0.007  10.625

 magnetization (x)
# of ion       s       p       d       f       tot
    1        0.009   0.010   1.315  -0.000   1.333
   50        0.008   0.008   1.096  -0.000   1.112
   51        0.008   0.009   1.265  -0.000   1.283
   52        0.007   0.009   1.065  -0.000   1.081
   53        0.007   0.008   1.057  -0.000   1.072
   54        0.008   0.010   1.297  -0.000   1.315
   55        0.007   0.008   0.996  -0.000   1.011
   56        0.008   0.010   1.304  -0.000   1.322
```

The two traces add to 1.9485 + 0.6245 = 2.5730 d electrons. The table of charges is a slightly different projection, and has 2.549. A run with the density held has this input, and a self-consistent one ICHARG = 1 in place of 11:

```
ENCUT = 500
LASPH = True
LMAXMIX = 6
EDIFF = 1.12e-06
ISMEAR = 0
SIGMA = 0.1
ISPIN = 2
METAGGA = R2SCAN
LDAU = True
LDAUTYPE = 3
LDAUL = 2 -1 -1 -1 2
LDAUU = 0.1 0.0 0.0 0.0 0.0
LDAUJ = 0.1 0.0 0.0 0.0 0.0
ISTART = 1
ICHARG = 11
```

With the density held, and LDAUU = 0 and LDAUJ = 0, which should give back the ground state:

```
DAV:   5    -0.945747141877E+03   -0.38137E-07   -0.38407E-07  8820   0.527E-03
DAV:   6    -0.945747141907E+03   -0.29671E-07   -0.29363E-07  8820   0.470E-03
   1 F= -.94574714E+03 E0= -.94572202E+03  d E =-.502433E-01  mag=     8.5631

 total charge
# of ion       s       p       d       f       tot
    1        2.061   6.009   2.549   0.007  10.626
   50        2.057   6.006   2.556   0.007  10.627
   51        2.061   6.011   2.543   0.007  10.622
   52        2.058   6.009   2.556   0.008  10.631
   53        2.057   6.007   2.553   0.007  10.624
   54        2.061   6.011   2.548   0.007  10.627
   55        2.058   6.010   2.547   0.008  10.624
   56        2.061   6.010   2.547   0.007  10.625

 magnetization (x)
# of ion       s       p       d       f       tot
    1        0.009   0.010   1.315  -0.000   1.333
   50        0.008   0.008   1.096  -0.000   1.112
   51        0.008   0.009   1.265  -0.000   1.283
   52        0.007   0.009   1.065  -0.000   1.081
   53        0.007   0.008   1.057  -0.000   1.072
   54        0.008   0.010   1.297  -0.000   1.315
   55        0.007   0.008   0.996  -0.000   1.011
   56        0.008   0.010   1.304  -0.000   1.322
```

With the density held, and LDAUU = 0.1 and LDAUJ = 0.1:

```
DAV:   5    -0.946008773876E+03   -0.57458E-07   -0.57118E-07  8910   0.631E-03
DAV:   6    -0.946008773915E+03   -0.38275E-07   -0.38497E-07  8820   0.500E-03
   1 F= -.94600877E+03 E0= -.94598479E+03  d E =-.479696E-01  mag=     8.5631

 total charge
# of ion       s       p       d       f       tot
    1        2.061   6.009   2.635   0.007  10.711
   50        2.057   6.006   2.553   0.007  10.624
   51        2.061   6.010   2.537   0.007  10.616
   52        2.058   6.009   2.553   0.008  10.627
   53        2.057   6.007   2.549   0.007  10.620
   54        2.061   6.011   2.541   0.007  10.620
   55        2.058   6.010   2.542   0.008  10.618
   56        2.061   6.010   2.541   0.007  10.619

 magnetization (x)
# of ion       s       p       d       f       tot
    1        0.009   0.010   1.364  -0.000   1.382
   50        0.008   0.008   1.094  -0.000   1.110
   51        0.008   0.009   1.260  -0.000   1.277
   52        0.007   0.009   1.062  -0.000   1.078
   53        0.007   0.008   1.053  -0.000   1.068
   54        0.008   0.010   1.291  -0.000   1.309
   55        0.007   0.008   0.990  -0.000   1.005
   56        0.008   0.010   1.298  -0.000   1.316
```

With the density held, and LDAUU = -0.1 and LDAUJ = -0.1:

```
DAV:   5    -0.945494235492E+03   -0.56458E-07   -0.56618E-07  9195   0.622E-03
DAV:   6    -0.945494235530E+03   -0.37693E-07   -0.37613E-07  8820   0.506E-03
   1 F= -.94549424E+03 E0= -.94546797E+03  d E =-.525318E-01  mag=     8.5631

 total charge
# of ion       s       p       d       f       tot
    1        2.061   6.009   2.461   0.007  10.538
   50        2.057   6.006   2.559   0.007  10.630
   51        2.061   6.011   2.550   0.007  10.629
   52        2.058   6.009   2.560   0.008  10.635
   53        2.057   6.007   2.557   0.007  10.629
   54        2.061   6.011   2.554   0.007  10.633
   55        2.058   6.010   2.554   0.008  10.630
   56        2.061   6.010   2.554   0.007  10.632

 magnetization (x)
# of ion       s       p       d       f       tot
    1        0.009   0.010   1.261  -0.000   1.280
   50        0.008   0.008   1.098  -0.000   1.114
   51        0.008   0.009   1.271  -0.000   1.289
   52        0.007   0.009   1.069  -0.000   1.084
   53        0.007   0.008   1.061  -0.000   1.076
   54        0.008   0.010   1.303  -0.000   1.321
   55        0.007   0.008   1.001  -0.000   1.017
   56        0.008   0.010   1.310  -0.000   1.328
```

Self-consistent, with LDAUU = 0.1 and LDAUJ = 0.1:

```
DAV:   9    -0.946004944747E+03   -0.10712E-06   -0.75301E-07 10710   0.765E-03    0.278E-03
DAV:  10    -0.946004945077E+03   -0.33035E-06   -0.56554E-07  9930   0.636E-03
   1 F= -.94600495E+03 E0= -.94597997E+03  d E =-.499580E-01  mag=     8.5653

spin component  1
  0.3137 -0.0296  0.0008 -0.0032 -0.0419
 -0.0296  0.6064  0.1259 -0.0195  0.1336
  0.0008  0.1259  0.3704  0.0005 -0.0651
 -0.0032 -0.0195  0.0005  0.2694 -0.0087
 -0.0419  0.1336 -0.0651 -0.0087  0.3992
spin component  2
  0.1741  0.0096  0.0068 -0.0141  0.0097
  0.0096  0.0713 -0.0393  0.0088 -0.0475
  0.0068 -0.0393  0.0913  0.0020  0.0369
 -0.0141  0.0088  0.0020  0.1924  0.0043
  0.0097 -0.0475  0.0369  0.0043  0.0951
```

The traces are 1.9591 + 0.6242 = 2.5833.

Self-consistent, with LDAUU = -0.1 and LDAUJ = -0.1:

```
DAV:   9    -0.945490351840E+03   -0.32092E-06   -0.82377E-07 10950   0.848E-03    0.340E-03
DAV:  10    -0.945490351779E+03    0.60885E-07   -0.59139E-07  9870   0.638E-03
   1 F= -.94549035E+03 E0= -.94546509E+03  d E =-.505255E-01  mag=     8.5609

spin component  1
  0.3112 -0.0297  0.0009 -0.0031 -0.0416
 -0.0297  0.6036  0.1233 -0.0195  0.1340
  0.0009  0.1233  0.3620  0.0003 -0.0610
 -0.0031 -0.0195  0.0003  0.2684 -0.0084
 -0.0416  0.1340 -0.0610 -0.0084  0.3928
spin component  2
  0.1743  0.0097  0.0068 -0.0140  0.0096
  0.0097  0.0713 -0.0392  0.0088 -0.0475
  0.0068 -0.0392  0.0916  0.0020  0.0367
 -0.0140  0.0088  0.0020  0.1924  0.0043
  0.0096 -0.0475  0.0367  0.0043  0.0955
```

The traces are 1.9380 + 0.6251 = 2.5631.

With the density held, and LDAUU = 0.05 and LDAUJ = 0.05:

```
DAV:   5    -0.945876881744E+03   -0.54511E-07   -0.54822E-07  8820   0.519E-03
DAV:   6    -0.945876881781E+03   -0.36212E-07   -0.36184E-07  8820   0.530E-03
   1 F= -.94587688E+03 E0= -.94585233E+03  d E =-.490945E-01  mag=     8.5631

 total charge
# of ion       s       p       d       f       tot
    1        2.061   6.009   2.592   0.007  10.669
   50        2.057   6.006   2.555   0.007  10.625
   51        2.061   6.010   2.540   0.007  10.619
   52        2.058   6.009   2.554   0.008  10.629
   53        2.057   6.007   2.551   0.007  10.622
   54        2.061   6.011   2.545   0.007  10.624
   55        2.058   6.010   2.544   0.008  10.621
   56        2.061   6.010   2.544   0.007  10.622

 magnetization (x)
# of ion       s       p       d       f       tot
    1        0.009   0.010   1.340  -0.000   1.358
   50        0.008   0.008   1.095  -0.000   1.111
   51        0.008   0.009   1.262  -0.000   1.280
   52        0.007   0.009   1.063  -0.000   1.079
   53        0.007   0.008   1.055  -0.000   1.070
   54        0.008   0.010   1.294  -0.000   1.312
   55        0.007   0.008   0.993  -0.000   1.008
   56        0.008   0.010   1.301  -0.000   1.319
```

With the density held, and LDAUU = -0.05 and LDAUJ = -0.05:

```
DAV:   5    -0.945619583032E+03   -0.53224E-07   -0.53322E-07  8820   0.517E-03
DAV:   6    -0.945619583067E+03   -0.35339E-07   -0.35325E-07  8820   0.523E-03
   1 F= -.94561958E+03 E0= -.94559388E+03  d E =-.513963E-01  mag=     8.5631

 total charge
# of ion       s       p       d       f       tot
    1        2.061   6.009   2.505   0.007  10.582
   50        2.057   6.006   2.558   0.007  10.628
   51        2.061   6.011   2.546   0.007  10.626
   52        2.058   6.009   2.558   0.008  10.633
   53        2.057   6.007   2.555   0.007  10.627
   54        2.061   6.011   2.551   0.007  10.630
   55        2.058   6.010   2.551   0.008  10.627
   56        2.061   6.010   2.550   0.007  10.628

 magnetization (x)
# of ion       s       p       d       f       tot
    1        0.009   0.010   1.289  -0.000   1.307
   50        0.008   0.008   1.097  -0.000   1.113
   51        0.008   0.009   1.268  -0.000   1.286
   52        0.007   0.009   1.067  -0.000   1.083
   53        0.007   0.008   1.059  -0.000   1.074
   54        0.008   0.010   1.300  -0.000   1.318
   55        0.007   0.008   0.998  -0.000   1.014
   56        0.008   0.010   1.307  -0.000   1.325
```

Self-consistent, with LDAUU = 0.05 and LDAUJ = 0.05:

```
DAV:   9    -0.945875916451E+03   -0.56567E-07   -0.68184E-07  9270   0.720E-03    0.136E-03
DAV:  10    -0.945875916567E+03   -0.11590E-06   -0.50198E-07  8820   0.572E-03
   1 F= -.94587592E+03 E0= -.94585087E+03  d E =-.500990E-01  mag=     8.5642

spin component  1
  0.3130 -0.0296  0.0008 -0.0032 -0.0419
 -0.0296  0.6057  0.1253 -0.0195  0.1337
  0.0008  0.1253  0.3683  0.0005 -0.0641
 -0.0032 -0.0195  0.0005  0.2691 -0.0086
 -0.0419  0.1337 -0.0641 -0.0086  0.3976
spin component  2
  0.1742  0.0096  0.0068 -0.0141  0.0097
  0.0096  0.0713 -0.0393  0.0088 -0.0475
  0.0068 -0.0393  0.0913  0.0020  0.0369
 -0.0141  0.0088  0.0020  0.1924  0.0043
  0.0097 -0.0475  0.0369  0.0043  0.0952
```

The traces are 1.9537 + 0.6244 = 2.5781.

Self-consistent, with LDAUU = -0.05 and LDAUJ = -0.05:

```
DAV:   9    -0.945618619850E+03   -0.88072E-07   -0.68295E-07  9585   0.775E-03    0.144E-03
DAV:  10    -0.945618619813E+03    0.37031E-07   -0.51520E-07  8820   0.564E-03
   1 F= -.94561862E+03 E0= -.94559343E+03  d E =-.503841E-01  mag=     8.5620

spin component  1
  0.3118 -0.0297  0.0009 -0.0031 -0.0417
 -0.0297  0.6043  0.1239 -0.0195  0.1339
  0.0009  0.1239  0.3641  0.0004 -0.0620
 -0.0031 -0.0195  0.0004  0.2686 -0.0085
 -0.0417  0.1339 -0.0620 -0.0085  0.3944
spin component  2
  0.1742  0.0097  0.0068 -0.0140  0.0097
  0.0097  0.0713 -0.0392  0.0088 -0.0475
  0.0068 -0.0392  0.0915  0.0020  0.0367
 -0.0140  0.0088  0.0020  0.1924  0.0043
  0.0097 -0.0475  0.0367  0.0043  0.0954
```

The traces are 1.9432 + 0.6248 = 2.5680.

With the density held, and LDAUU = 0.1 and LDAUJ = -0.1:

```
DAV:   5    -0.945883857121E+03   -0.58302E-07   -0.58207E-07  9195   0.632E-03
DAV:   6    -0.945883857160E+03   -0.39141E-07   -0.39145E-07  8820   0.507E-03
   1 F= -.94588386E+03 E0= -.94585976E+03  d E =-.481973E-01  mag=     8.5631

 total charge
# of ion       s       p       d       f       tot
    1        2.061   6.009   2.599   0.007  10.676
   50        2.057   6.006   2.554   0.007  10.624
   51        2.061   6.010   2.538   0.007  10.617
   52        2.058   6.009   2.553   0.008  10.628
   53        2.057   6.007   2.549   0.007  10.620
   54        2.061   6.011   2.542   0.007  10.621
   55        2.058   6.010   2.542   0.008  10.618
   56        2.061   6.010   2.541   0.007  10.619

 magnetization (x)
# of ion       s       p       d       f       tot
    1        0.009   0.010   1.400  -0.000   1.418
   50        0.008   0.008   1.093  -0.000   1.109
   51        0.008   0.009   1.260  -0.000   1.277
   52        0.007   0.009   1.062  -0.000   1.078
   53        0.007   0.008   1.053  -0.000   1.068
   54        0.008   0.010   1.291  -0.000   1.309
   55        0.007   0.008   0.990  -0.000   1.005
   56        0.008   0.010   1.298  -0.000   1.316
```

With the density held, and LDAUU = -0.1 and LDAUJ = 0.1:

```
DAV:   5    -0.945619200733E+03   -0.55312E-07   -0.55530E-07  8910   0.621E-03
DAV:   6    -0.945619200770E+03   -0.37002E-07   -0.36966E-07  8820   0.498E-03
   1 F= -.94561920E+03 E0= -.94559304E+03  d E =-.523232E-01  mag=     8.5631

 total charge
# of ion       s       p       d       f       tot
    1        2.061   6.009   2.496   0.007  10.573
   50        2.057   6.006   2.558   0.007  10.629
   51        2.061   6.011   2.549   0.007  10.628
   52        2.058   6.009   2.560   0.008  10.635
   53        2.057   6.007   2.557   0.007  10.628
   54        2.061   6.011   2.554   0.007  10.633
   55        2.058   6.010   2.553   0.008  10.630
   56        2.061   6.010   2.553   0.007  10.631

 magnetization (x)
# of ion       s       p       d       f       tot
    1        0.009   0.010   1.226  -0.000   1.244
   50        0.008   0.008   1.099  -0.000   1.114
   51        0.008   0.009   1.271  -0.000   1.289
   52        0.007   0.009   1.069  -0.000   1.085
   53        0.007   0.008   1.061  -0.000   1.076
   54        0.008   0.010   1.303  -0.000   1.321
   55        0.007   0.008   1.002  -0.000   1.017
   56        0.008   0.010   1.310  -0.000   1.328
```

Self-consistent, with LDAUU = 0.1 and LDAUJ = -0.1:

```
DAV:  10    -0.945885862108E+03   -0.64256E-05   -0.15361E-05 23250   0.149E-02    0.735E-03
DAV:  11    -0.945885862698E+03   -0.59052E-06   -0.15323E-06 12540   0.105E-02
   1 F= -.94588586E+03 E0= -.94586144E+03  d E =-.488368E-01  mag=     8.5793

spin component  1
  0.3237 -0.0284  0.0005 -0.0037 -0.0427
 -0.0284  0.6126  0.1308 -0.0190  0.1311
  0.0005  0.1308  0.3914  0.0015 -0.0745
 -0.0037 -0.0190  0.0015  0.2729 -0.0093
 -0.0427  0.1311 -0.0745 -0.0093  0.4147
spin component  2
  0.1567  0.0081  0.0063 -0.0135  0.0095
  0.0081  0.0653 -0.0357  0.0081 -0.0432
  0.0063 -0.0357  0.0823  0.0015  0.0339
 -0.0135  0.0081  0.0015  0.1780  0.0042
  0.0095 -0.0432  0.0339  0.0042  0.0864
```

The traces are 2.0153 + 0.5687 = 2.5840.

Self-consistent, with LDAUU = -0.1 and LDAUJ = 0.1:

```
DAV:  10    -0.945622052345E+03   -0.89013E-05   -0.19481E-05 25110   0.207E-02    0.982E-03
DAV:  11    -0.945622053022E+03   -0.67687E-06   -0.16592E-06 13275   0.121E-02
   1 F= -.94562205E+03 E0= -.94559609E+03  d E =-.519305E-01  mag=     8.5448

spin component  1
  0.2993 -0.0312  0.0009 -0.0024 -0.0403
 -0.0312  0.5947  0.1150 -0.0204  0.1373
  0.0009  0.1150  0.3347 -0.0010 -0.0486
 -0.0024 -0.0204 -0.0010  0.2647 -0.0077
 -0.0403  0.1373 -0.0486 -0.0077  0.3734
spin component  2
  0.1960  0.0118  0.0075 -0.0145  0.0095
  0.0118  0.0787 -0.0434  0.0096 -0.0529
  0.0075 -0.0434  0.1035  0.0029  0.0399
 -0.0145  0.0096  0.0029  0.2098  0.0043
  0.0095 -0.0529  0.0399  0.0043  0.1067
```

The traces are 1.8668 + 0.6947 = 2.5615.

For shifts of ±0.1 eV, χ₀ = (2.635 − 2.461) / 0.2 = 0.87000 and χ = (2.5833 − 2.5631) / 0.2 = 0.10100 electrons per eV. So U = 1/χ − 1/χ₀ = 9.90 − 1.15 = 8.75 eV, which the rounding of the printed numbers leaves uncertain by 0.06.

The energy falls by Nα + χα²/2, so the last cycles' energies give the same quantities by another road: χ₀ = (2 × (-945.7471419) − (-946.0087739) − (-945.4942355)) / 0.1² = 0.87256, and χ = (2 × (-945.7471425) − (-946.0049451) − (-945.4903518)) / 0.1² = 0.10120. From these U = 8.74 eV.

For shifts of ±0.05 eV, χ₀ = (2.592 − 2.505) / 0.1 = 0.87000 and χ = (2.5781 − 2.5680) / 0.1 = 0.10100 electrons per eV. So U = 1/χ − 1/χ₀ = 9.90 − 1.15 = 8.75 eV, which the rounding of the printed numbers leaves uncertain by 0.13.

The energy falls by Nα + χα²/2, so the last cycles' energies give the same quantities by another road: χ₀ = (2 × (-945.7471419) − (-945.8768818) − (-945.6195831)) / 0.05² = 0.87241, and χ = (2 × (-945.7471425) − (-945.8759166) − (-945.6186198)) / 0.05² = 0.10059. From these U = 8.80 eV.

For Hund's J the two spins are counted apart. With the density held they are half the sum and half the difference of the charge and the moment.

| Run | Lowering of ↑ (eV) | Of ↓ (eV) | ↑ electrons | ↓ electrons |
| --- | --- | --- | --- | --- |
| bare | 0.1 | 0.1 | 1.9995 | 0.6355 |
| bare | -0.1 | -0.1 | 1.8610 | 0.6000 |
| bare | 0.1 | -0.1 | 1.9995 | 0.5995 |
| bare | -0.1 | 0.1 | 1.8610 | 0.6350 |
| screened | 0.1 | 0.1 | 1.9591 | 0.6242 |
| screened | -0.1 | -0.1 | 1.9380 | 0.6251 |
| screened | 0.1 | -0.1 | 2.0153 | 0.5687 |
| screened | -0.1 | 0.1 | 1.8668 | 0.6947 |

Half the sum of the two kinds of shift's slopes is the answer to ↑ alone, and half their difference that to ↓ alone. With a row for each spin that answers and a column for each that is shifted, χ₀ = [[0.6925, 0.0000], [0.0000, 0.1775]] and χ = [[0.4240, -0.3185], [-0.3173, 0.3127]]. Then f = χ⁻¹ − χ₀⁻¹ = [[8.47, 10.09], [10.05, 7.80]] eV, and J = (f↑↓ + f↓↑ − f↑↑ − f↓↓) / 4 = 0.97 eV. With no numerical error f↑↓ and f↓↑ would be equal. That formula weighs the two spins equally. Under opposite shifts they really change by a = 0.7425 and b = -0.6300 per eV, and with those weights J = −((f↑↑ − f↓↑)a + (f↑↓ − f↓↓)b) / (2(a − b)) = 0.96 eV. The latter is the one quoted, and moving the printed numbers at random by their rounding moves it by 0.008 eV.

#### V (atom 14), in a cell of 56 atoms

The cell is the primitive one, which puts the shifted atom's nearest image 6.91 Å away, and the k-mesh is 4×3×2. The shifted atom is made a species of its own, so these outputs number the ions anew, with it as ion 1. Of the other V, ion 50 lies 4.27 Å from it, ion 51 lies 5.86 Å from it, ion 52 lies 4.19 Å from it, ion 53 lies 3.36 Å from it, ion 54 lies 4.1 Å from it, ion 55 lies 4.1 Å from it, ion 56 lies 4.92 Å from it.

The main lines of the ground state's input and its cycles, both from its last start if it needed several, the shell's occupation matrix for each spin, and the charges and moments:

```
ENCUT = 500
LASPH = True
LMAXMIX = 6
EDIFF = 1.12e-06
ISMEAR = 0
SIGMA = 0.1
ISPIN = 2
METAGGA = R2SCAN
LDAU = True
LDAUTYPE = 3
LDAUL = 2 -1 -1 -1 2
LDAUU = 0 0 0 0 0
LDAUJ = 0 0 0 0 0
ISTART = 0
ICHARG = 2
```

```
       N       E                     dE             d eps       ncg     rms          rms(c)
DAV:   1     0.481407673285E+04    0.48141E+04   -0.15931E+05 16592   0.135E+03
DAV:   2     0.321710332219E+03   -0.44924E+04   -0.41919E+04 22400   0.623E+02
DAV:   3    -0.937252745934E+03   -0.12590E+04   -0.12093E+04 27696   0.440E+02
DAV:   4    -0.109288578902E+04   -0.15563E+03   -0.15098E+03 29024   0.193E+02
DAV:   5    -0.110689424637E+04   -0.14008E+02   -0.13563E+02 28752   0.525E+01
DAV:   6    -0.110909440992E+04   -0.22002E+01   -0.21186E+01 28960   0.189E+01    0.579E+01
DAV:   7    -0.942719741131E+03    0.16637E+03   -0.13379E+02 27096   0.756E+01    0.209E+01
DAV:   8    -0.945503028095E+03   -0.27833E+01   -0.31461E+01 27576   0.293E+01    0.179E+01
DAV:   9    -0.946096895328E+03   -0.59387E+00   -0.91675E+00 27936   0.144E+01    0.160E+01
DAV:  10    -0.945632886746E+03    0.46401E+00   -0.59063E+00 28432   0.141E+01    0.835E+00
DAV:  11    -0.945698817921E+03   -0.65931E-01   -0.28851E+00 28616   0.894E+00    0.527E+00
DAV:  12    -0.945697058575E+03    0.17593E-02   -0.51093E-01 27920   0.475E+00    0.361E+00
DAV:  13    -0.945765006145E+03   -0.67948E-01   -0.26866E-01 28296   0.284E+00    0.237E+00
DAV:  14    -0.945755972127E+03    0.90340E-02   -0.14177E-01 28192   0.268E+00    0.130E+00
DAV:  15    -0.945758211757E+03   -0.22396E-02   -0.61152E-02 28528   0.166E+00    0.838E-01
DAV:  16    -0.945755068008E+03    0.31437E-02   -0.19547E-02 28776   0.785E-01    0.471E-01
DAV:  17    -0.945754412901E+03    0.65511E-03   -0.95038E-03 28464   0.514E-01    0.313E-01
DAV:  18    -0.945753031621E+03    0.13813E-02   -0.34651E-03 28960   0.399E-01    0.221E-01
DAV:  19    -0.945750375454E+03    0.26562E-02   -0.39199E-03 27224   0.373E-01    0.144E-01
DAV:  20    -0.945749527393E+03    0.84806E-03   -0.33297E-03 26776   0.214E-01    0.117E-01
DAV:  21    -0.945748548186E+03    0.97921E-03   -0.66283E-04 27760   0.196E-01    0.629E-02
DAV:  22    -0.945747734063E+03    0.81412E-03   -0.94700E-04 26560   0.172E-01    0.453E-02
DAV:  23    -0.945747504176E+03    0.22989E-03   -0.14176E-03 27400   0.120E-01    0.409E-02
DAV:  24    -0.945747292157E+03    0.21202E-03   -0.18914E-04 27864   0.991E-02    0.297E-02
DAV:  25    -0.945747177957E+03    0.11420E-03   -0.26469E-04 26576   0.794E-02    0.239E-02
DAV:  26    -0.945747146606E+03    0.31351E-04   -0.24435E-04 27376   0.625E-02    0.162E-02
DAV:  27    -0.945747155725E+03   -0.91187E-05   -0.19037E-04 25912   0.393E-02    0.132E-02
DAV:  28    -0.945747150454E+03    0.52714E-05   -0.98715E-06 20176   0.217E-02    0.904E-03
DAV:  29    -0.945747145481E+03    0.49731E-05   -0.86436E-06 17936   0.170E-02    0.602E-03
DAV:  30    -0.945747142887E+03    0.25936E-05   -0.12454E-05 19016   0.150E-02    0.338E-03
DAV:  31    -0.945747142202E+03    0.68469E-06   -0.91374E-06 18800   0.124E-02
   1 F= -.94574714E+03 E0= -.94572202E+03  d E =-.502410E-01  mag=     8.5631
```

```
spin component  1
  0.3098 -0.0017  0.0094  0.0008 -0.0051
 -0.0017  0.3362 -0.0231  0.0021 -0.0085
  0.0094 -0.0231  0.5305 -0.0340 -0.1723
  0.0008  0.0021 -0.0340  0.2174  0.0229
 -0.0051 -0.0085 -0.1723  0.0229  0.3934
spin component  2
  0.1977  0.0042 -0.0026  0.0015  0.0004
  0.0042  0.1955 -0.0003 -0.0010 -0.0095
 -0.0026 -0.0003  0.0766 -0.0006  0.0525
  0.0015 -0.0010 -0.0006  0.1879 -0.0023
  0.0004 -0.0095  0.0525 -0.0023  0.1271
```

```
 total charge
# of ion       s       p       d       f       tot
    1        2.058   6.010   2.547   0.008  10.624
   50        2.057   6.006   2.556   0.007  10.627
   51        2.061   6.011   2.543   0.007  10.622
   52        2.058   6.009   2.556   0.008  10.631
   53        2.057   6.007   2.553   0.007  10.624
   54        2.061   6.011   2.548   0.007  10.627
   55        2.061   6.009   2.549   0.007  10.626
   56        2.061   6.010   2.547   0.007  10.625

 magnetization (x)
# of ion       s       p       d       f       tot
    1        0.007   0.008   0.996  -0.000   1.011
   50        0.008   0.008   1.096  -0.000   1.112
   51        0.008   0.009   1.265  -0.000   1.283
   52        0.007   0.009   1.065  -0.000   1.081
   53        0.007   0.008   1.057  -0.000   1.072
   54        0.008   0.010   1.297  -0.000   1.315
   55        0.009   0.010   1.315  -0.000   1.333
   56        0.008   0.010   1.304  -0.000   1.322
```

The two traces add to 1.7873 + 0.7848 = 2.5721 d electrons. The table of charges is a slightly different projection, and has 2.547. A run with the density held has this input, and a self-consistent one ICHARG = 1 in place of 11:

```
ENCUT = 500
LASPH = True
LMAXMIX = 6
EDIFF = 1.12e-06
ISMEAR = 0
SIGMA = 0.1
ISPIN = 2
METAGGA = R2SCAN
LDAU = True
LDAUTYPE = 3
LDAUL = 2 -1 -1 -1 2
LDAUU = 0.1 0.0 0.0 0.0 0.0
LDAUJ = 0.1 0.0 0.0 0.0 0.0
ISTART = 1
ICHARG = 11
```

With the density held, and LDAUU = 0 and LDAUJ = 0, which should give back the ground state:

```
DAV:   5    -0.945747141697E+03   -0.47145E-07   -0.47347E-07  8560   0.635E-03
DAV:   6    -0.945747141734E+03   -0.36580E-07   -0.36508E-07  8560   0.501E-03
   1 F= -.94574714E+03 E0= -.94572202E+03  d E =-.502443E-01  mag=     8.5631

 total charge
# of ion       s       p       d       f       tot
    1        2.058   6.010   2.547   0.008  10.624
   50        2.057   6.006   2.556   0.007  10.627
   51        2.061   6.011   2.543   0.007  10.622
   52        2.058   6.009   2.556   0.008  10.631
   53        2.057   6.007   2.553   0.007  10.624
   54        2.061   6.011   2.548   0.007  10.627
   55        2.061   6.009   2.549   0.007  10.626
   56        2.061   6.010   2.547   0.007  10.625

 magnetization (x)
# of ion       s       p       d       f       tot
    1        0.007   0.008   0.996  -0.000   1.011
   50        0.008   0.008   1.096  -0.000   1.112
   51        0.008   0.009   1.265  -0.000   1.283
   52        0.007   0.009   1.065  -0.000   1.081
   53        0.007   0.008   1.057  -0.000   1.072
   54        0.008   0.010   1.297  -0.000   1.315
   55        0.009   0.010   1.315  -0.000   1.333
   56        0.008   0.010   1.304  -0.000   1.322
```

With the density held, and LDAUU = 0.1 and LDAUJ = 0.1:

```
DAV:   5    -0.946008909143E+03   -0.10338E-06   -0.10350E-06  8752   0.901E-03
DAV:   6    -0.946008909214E+03   -0.71013E-07   -0.70940E-07  8568   0.640E-03
   1 F= -.94600891E+03 E0= -.94598279E+03  d E =-.522366E-01  mag=     8.5631

 total charge
# of ion       s       p       d       f       tot
    1        2.058   6.010   2.637   0.008  10.714
   50        2.057   6.006   2.553   0.007  10.624
   51        2.061   6.010   2.539   0.007  10.618
   52        2.058   6.009   2.553   0.008  10.627
   53        2.057   6.007   2.552   0.007  10.624
   54        2.061   6.011   2.543   0.007  10.622
   55        2.061   6.009   2.543   0.007  10.620
   56        2.061   6.010   2.542   0.007  10.620

 magnetization (x)
# of ion       s       p       d       f       tot
    1        0.007   0.008   1.037  -0.000   1.052
   50        0.008   0.008   1.094  -0.000   1.109
   51        0.008   0.009   1.261  -0.000   1.279
   52        0.007   0.009   1.062  -0.000   1.078
   53        0.007   0.008   1.057  -0.000   1.072
   54        0.008   0.010   1.293  -0.000   1.311
   55        0.009   0.010   1.309  -0.000   1.327
   56        0.008   0.010   1.300  -0.000   1.318
```

With the density held, and LDAUU = -0.1 and LDAUJ = -0.1:

```
DAV:   5    -0.945494638523E+03   -0.10716E-06   -0.10737E-06  8832   0.917E-03
DAV:   6    -0.945494638596E+03   -0.73691E-07   -0.73534E-07  8584   0.648E-03
   1 F= -.94549464E+03 E0= -.94547057E+03  d E =-.481311E-01  mag=     8.5631

 total charge
# of ion       s       p       d       f       tot
    1        2.058   6.010   2.453   0.008  10.530
   50        2.057   6.006   2.560   0.007  10.630
   51        2.061   6.011   2.548   0.007  10.627
   52        2.058   6.009   2.560   0.008  10.635
   53        2.057   6.007   2.554   0.007  10.625
   54        2.061   6.011   2.553   0.007  10.632
   55        2.061   6.009   2.555   0.007  10.632
   56        2.061   6.010   2.552   0.007  10.630

 magnetization (x)
# of ion       s       p       d       f       tot
    1        0.007   0.008   0.948  -0.000   0.963
   50        0.008   0.008   1.099  -0.000   1.115
   51        0.008   0.009   1.269  -0.000   1.287
   52        0.007   0.009   1.068  -0.000   1.084
   53        0.007   0.008   1.058  -0.000   1.072
   54        0.008   0.010   1.302  -0.000   1.320
   55        0.009   0.010   1.321  -0.000   1.339
   56        0.008   0.010   1.308  -0.000   1.326
```

Self-consistent, with LDAUU = 0.1 and LDAUJ = 0.1:

```
DAV:   9    -0.946004830314E+03   -0.46290E-07   -0.88233E-07  9648   0.903E-03    0.326E-03
DAV:  10    -0.946004830632E+03   -0.31791E-06   -0.65146E-07  8728   0.705E-03
   1 F= -.94600483E+03 E0= -.94597957E+03  d E =-.505303E-01  mag=     8.5644

spin component  1
  0.3112 -0.0018  0.0093  0.0008 -0.0050
 -0.0018  0.3378 -0.0231  0.0021 -0.0086
  0.0093 -0.0231  0.5346 -0.0337 -0.1743
  0.0008  0.0021 -0.0337  0.2177  0.0227
 -0.0050 -0.0086 -0.1743  0.0227  0.3962
spin component  2
  0.1977  0.0042 -0.0026  0.0015  0.0004
  0.0042  0.1955 -0.0003 -0.0010 -0.0095
 -0.0026 -0.0003  0.0765 -0.0007  0.0525
  0.0015 -0.0010 -0.0007  0.1879 -0.0023
  0.0004 -0.0095  0.0525 -0.0023  0.1270
```

The traces are 1.7975 + 0.7846 = 2.5821.

Self-consistent, with LDAUU = -0.1 and LDAUJ = -0.1:

```
DAV:   9    -0.945490454294E+03   -0.13467E-06   -0.12389E-06 10520   0.980E-03    0.298E-03
DAV:  10    -0.945490454290E+03    0.35034E-08   -0.87103E-07  8680   0.795E-03
   1 F= -.94549045E+03 E0= -.94546548E+03  d E =-.499425E-01  mag=     8.5618

spin component  1
  0.3084 -0.0017  0.0094  0.0007 -0.0051
 -0.0017  0.3346 -0.0231  0.0022 -0.0084
  0.0094 -0.0231  0.5261 -0.0345 -0.1703
  0.0007  0.0022 -0.0345  0.2171  0.0232
 -0.0051 -0.0084 -0.1703  0.0232  0.3905
spin component  2
  0.1978  0.0041 -0.0026  0.0015  0.0004
  0.0041  0.1956 -0.0003 -0.0010 -0.0095
 -0.0026 -0.0003  0.0767 -0.0006  0.0524
  0.0015 -0.0010 -0.0006  0.1879 -0.0023
  0.0004 -0.0095  0.0524 -0.0023  0.1273
```

The traces are 1.7767 + 0.7853 = 2.5620.

With the density held, and LDAUU = 0.05 and LDAUJ = 0.05:

```
DAV:   5    -0.945876892849E+03   -0.52431E-07   -0.52721E-07  8560   0.689E-03
DAV:   6    -0.945876892885E+03   -0.35929E-07   -0.35655E-07  8560   0.479E-03
   1 F= -.94587689E+03 E0= -.94585126E+03  d E =-.512639E-01  mag=     8.5631

 total charge
# of ion       s       p       d       f       tot
    1        2.058   6.010   2.593   0.008  10.669
   50        2.057   6.006   2.555   0.007  10.625
   51        2.061   6.010   2.541   0.007  10.620
   52        2.058   6.009   2.554   0.008  10.629
   53        2.057   6.007   2.553   0.007  10.624
   54        2.061   6.011   2.545   0.007  10.624
   55        2.061   6.009   2.546   0.007  10.623
   56        2.061   6.010   2.545   0.007  10.622

 magnetization (x)
# of ion       s       p       d       f       tot
    1        0.007   0.008   1.017  -0.000   1.032
   50        0.008   0.008   1.095  -0.000   1.110
   51        0.008   0.009   1.263  -0.000   1.281
   52        0.007   0.009   1.064  -0.000   1.079
   53        0.007   0.008   1.057  -0.000   1.072
   54        0.008   0.010   1.295  -0.000   1.313
   55        0.009   0.010   1.312  -0.000   1.330
   56        0.008   0.010   1.302  -0.000   1.320
```

With the density held, and LDAUU = -0.05 and LDAUJ = -0.05:

```
DAV:   5    -0.945619706257E+03   -0.52783E-07   -0.52698E-07  8560   0.693E-03
DAV:   6    -0.945619706293E+03   -0.35678E-07   -0.35768E-07  8560   0.475E-03
   1 F= -.94561971E+03 E0= -.94559511E+03  d E =-.491924E-01  mag=     8.5631

 total charge
# of ion       s       p       d       f       tot
    1        2.058   6.010   2.501   0.008  10.577
   50        2.057   6.006   2.558   0.007  10.628
   51        2.061   6.011   2.545   0.007  10.625
   52        2.058   6.009   2.558   0.008  10.633
   53        2.057   6.007   2.553   0.007  10.625
   54        2.061   6.011   2.550   0.007  10.630
   55        2.061   6.009   2.552   0.007  10.629
   56        2.061   6.010   2.549   0.007  10.627

 magnetization (x)
# of ion       s       p       d       f       tot
    1        0.007   0.008   0.973  -0.000   0.988
   50        0.008   0.008   1.097  -0.000   1.113
   51        0.008   0.009   1.267  -0.000   1.285
   52        0.007   0.009   1.067  -0.000   1.082
   53        0.007   0.008   1.057  -0.000   1.072
   54        0.008   0.010   1.300  -0.000   1.318
   55        0.009   0.010   1.318  -0.000   1.336
   56        0.008   0.010   1.306  -0.000   1.324
```

Self-consistent, with LDAUU = 0.05 and LDAUJ = 0.05:

```
DAV:   9    -0.945875860807E+03   -0.29424E-07   -0.86060E-07  8656   0.883E-03    0.159E-03
DAV:  10    -0.945875860916E+03   -0.10936E-06   -0.59144E-07  8560   0.618E-03
   1 F= -.94587586E+03 E0= -.94585067E+03  d E =-.503876E-01  mag=     8.5637

spin component  1
  0.3105 -0.0017  0.0093  0.0008 -0.0050
 -0.0017  0.3370 -0.0231  0.0021 -0.0085
  0.0093 -0.0231  0.5326 -0.0339 -0.1734
  0.0008  0.0021 -0.0339  0.2175  0.0228
 -0.0050 -0.0085 -0.1734  0.0228  0.3948
spin component  2
  0.1977  0.0042 -0.0026  0.0015  0.0004
  0.0042  0.1955 -0.0003 -0.0010 -0.0095
 -0.0026 -0.0003  0.0765 -0.0006  0.0525
  0.0015 -0.0010 -0.0006  0.1879 -0.0023
  0.0004 -0.0095  0.0525 -0.0023  0.1271
```

The traces are 1.7924 + 0.7847 = 2.5771.

Self-consistent, with LDAUU = -0.05 and LDAUJ = -0.05:

```
DAV:   9    -0.945618672430E+03   -0.80599E-07   -0.88868E-07  8800   0.881E-03    0.137E-03
DAV:  10    -0.945618672381E+03    0.48869E-07   -0.64981E-07  8560   0.641E-03
   1 F= -.94561867E+03 E0= -.94559363E+03  d E =-.500923E-01  mag=     8.5625

spin component  1
  0.3091 -0.0017  0.0094  0.0007 -0.0051
 -0.0017  0.3354 -0.0231  0.0021 -0.0085
  0.0094 -0.0231  0.5283 -0.0343 -0.1713
  0.0007  0.0021 -0.0343  0.2172  0.0230
 -0.0051 -0.0085 -0.1713  0.0230  0.3919
spin component  2
  0.1977  0.0042 -0.0026  0.0015  0.0004
  0.0042  0.1956 -0.0003 -0.0010 -0.0095
 -0.0026 -0.0003  0.0767 -0.0006  0.0525
  0.0015 -0.0010 -0.0006  0.1878 -0.0023
  0.0004 -0.0095  0.0525 -0.0023  0.1272
```

The traces are 1.7819 + 0.7850 = 2.5669.

With the density held, and LDAUU = 0.1 and LDAUJ = -0.1:

```
DAV:   5    -0.945851933364E+03   -0.10610E-06   -0.10598E-06  8832   0.908E-03
DAV:   6    -0.945851933436E+03   -0.72461E-07   -0.72625E-07  8584   0.648E-03
   1 F= -.94585193E+03 E0= -.94582570E+03  d E =-.524755E-01  mag=     8.5631

 total charge
# of ion       s       p       d       f       tot
    1        2.058   6.010   2.590   0.008  10.666
   50        2.057   6.006   2.554   0.007  10.624
   51        2.061   6.010   2.539   0.007  10.618
   52        2.058   6.009   2.553   0.008  10.628
   53        2.057   6.007   2.553   0.007  10.624
   54        2.061   6.011   2.544   0.007  10.623
   55        2.061   6.009   2.544   0.007  10.621
   56        2.061   6.010   2.543   0.007  10.621

 magnetization (x)
# of ion       s       p       d       f       tot
    1        0.007   0.008   1.085  -0.000   1.100
   50        0.008   0.008   1.093  -0.000   1.109
   51        0.008   0.009   1.261  -0.000   1.279
   52        0.007   0.009   1.062  -0.000   1.078
   53        0.007   0.008   1.057  -0.000   1.072
   54        0.008   0.010   1.293  -0.000   1.311
   55        0.009   0.010   1.309  -0.000   1.327
   56        0.008   0.010   1.299  -0.000   1.317
```

With the density held, and LDAUU = -0.1 and LDAUJ = 0.1:

```
DAV:   5    -0.945651647669E+03   -0.10504E-06   -0.10489E-06  8752   0.910E-03
DAV:   6    -0.945651647741E+03   -0.71788E-07   -0.71849E-07  8568   0.640E-03
   1 F= -.94565165E+03 E0= -.94562768E+03  d E =-.479260E-01  mag=     8.5631

 total charge
# of ion       s       p       d       f       tot
    1        2.058   6.010   2.501   0.008  10.577
   50        2.057   6.006   2.559   0.007  10.630
   51        2.061   6.011   2.547   0.007  10.626
   52        2.058   6.009   2.559   0.008  10.634
   53        2.057   6.007   2.553   0.007  10.624
   54        2.061   6.011   2.553   0.007  10.632
   55        2.061   6.009   2.555   0.007  10.632
   56        2.061   6.010   2.551   0.007  10.629

 magnetization (x)
# of ion       s       p       d       f       tot
    1        0.007   0.008   0.900  -0.000   0.915
   50        0.008   0.008   1.099  -0.000   1.115
   51        0.008   0.009   1.269  -0.000   1.287
   52        0.007   0.009   1.068  -0.000   1.084
   53        0.007   0.008   1.058  -0.000   1.073
   54        0.008   0.010   1.302  -0.000   1.320
   55        0.009   0.010   1.321  -0.000   1.339
   56        0.008   0.010   1.309  -0.000   1.327
```

Self-consistent, with LDAUU = 0.1 and LDAUJ = -0.1:

```
DAV:  10    -0.945856794827E+03   -0.27717E-05   -0.11985E-05 19584   0.137E-02    0.788E-03
DAV:  11    -0.945856795468E+03   -0.64134E-06   -0.17682E-06 11432   0.116E-02
   1 F= -.94585680E+03 E0= -.94583050E+03  d E =-.525977E-01  mag=     8.5779

spin component  1
  0.3283 -0.0027  0.0089  0.0009 -0.0045
 -0.0027  0.3544 -0.0226  0.0022 -0.0093
  0.0089 -0.0226  0.5605 -0.0305 -0.1825
  0.0009  0.0022 -0.0305  0.2225  0.0209
 -0.0045 -0.0093 -0.1825  0.0209  0.4165
spin component  2
  0.1739  0.0046 -0.0021  0.0012  0.0001
  0.0046  0.1728 -0.0005 -0.0011 -0.0084
 -0.0021 -0.0005  0.0680 -0.0012  0.0467
  0.0012 -0.0011 -0.0012  0.1712 -0.0022
  0.0001 -0.0084  0.0467 -0.0022  0.1140
```

The traces are 1.8822 + 0.6999 = 2.5821.

Self-consistent, with LDAUU = -0.1 and LDAUJ = 0.1:

```
DAV:  11    -0.945659106625E+03   -0.28212E-05   -0.83914E-06 16880   0.200E-02    0.107E-02
DAV:  12    -0.945659107144E+03   -0.51902E-06   -0.65325E-06 14552   0.151E-02
   1 F= -.94565911E+03 E0= -.94563573E+03  d E =-.467583E-01  mag=     8.5447

spin component  1
  0.2874 -0.0003  0.0099  0.0004 -0.0057
 -0.0003  0.3135 -0.0237  0.0022 -0.0071
  0.0099 -0.0237  0.4750 -0.0394 -0.1459
  0.0004  0.0022 -0.0394  0.2148  0.0260
 -0.0057 -0.0071 -0.1459  0.0260  0.3559
spin component  2
  0.2329  0.0030 -0.0034  0.0020  0.0009
  0.0030  0.2293  0.0004 -0.0007 -0.0110
 -0.0034  0.0004  0.0905  0.0005  0.0603
  0.0020 -0.0007  0.0005  0.2127 -0.0024
  0.0009 -0.0110  0.0603 -0.0024  0.1470
```

The traces are 1.6466 + 0.9124 = 2.5590.

For shifts of ±0.1 eV, χ₀ = (2.637 − 2.453) / 0.2 = 0.92000 and χ = (2.5821 − 2.5620) / 0.2 = 0.10050 electrons per eV. So U = 1/χ − 1/χ₀ = 9.95 − 1.09 = 8.86 eV, which the rounding of the printed numbers leaves uncertain by 0.06.

The energy falls by Nα + χα²/2, so the last cycles' energies give the same quantities by another road: χ₀ = (2 × (-945.7471417) − (-946.0089092) − (-945.4946386)) / 0.1² = 0.92643, and χ = (2 × (-945.7471422) − (-946.0048306) − (-945.4904543)) / 0.1² = 0.10005. From these U = 8.92 eV.

For shifts of ±0.05 eV, χ₀ = (2.593 − 2.501) / 0.1 = 0.92000 and χ = (2.5771 − 2.5669) / 0.1 = 0.10200 electrons per eV. So U = 1/χ − 1/χ₀ = 9.80 − 1.09 = 8.72 eV, which the rounding of the printed numbers leaves uncertain by 0.12.

The energy falls by Nα + χα²/2, so the last cycles' energies give the same quantities by another road: χ₀ = (2 × (-945.7471417) − (-945.8768929) − (-945.6197063)) / 0.05² = 0.92628, and χ = (2 × (-945.7471422) − (-945.8758609) − (-945.6186724)) / 0.05² = 0.09956. From these U = 8.96 eV.

For Hund's J the two spins are counted apart. With the density held they are half the sum and half the difference of the charge and the moment.

| Run | Lowering of ↑ (eV) | Of ↓ (eV) | ↑ electrons | ↓ electrons |
| --- | --- | --- | --- | --- |
| bare | 0.1 | 0.1 | 1.8370 | 0.8000 |
| bare | -0.1 | -0.1 | 1.7005 | 0.7525 |
| bare | 0.1 | -0.1 | 1.8375 | 0.7525 |
| bare | -0.1 | 0.1 | 1.7005 | 0.8005 |
| screened | 0.1 | 0.1 | 1.7975 | 0.7846 |
| screened | -0.1 | -0.1 | 1.7767 | 0.7853 |
| screened | 0.1 | -0.1 | 1.8822 | 0.6999 |
| screened | -0.1 | 0.1 | 1.6466 | 0.9124 |

Half the sum of the two kinds of shift's slopes is the answer to ↑ alone, and half their difference that to ↓ alone. With a row for each spin that answers and a column for each that is shifted, χ₀ = [[0.6838, -0.0012], [-0.0012, 0.2388]] and χ = [[0.6410, -0.5370], [-0.5330, 0.5295]]. Then f = χ⁻¹ − χ₀⁻¹ = [[8.49, 10.09], [10.01, 7.86]] eV, and J = (f↑↓ + f↓↑ − f↑↑ − f↓↓) / 4 = 0.94 eV. With no numerical error f↑↓ and f↓↑ would be equal. That formula weighs the two spins equally. Under opposite shifts they really change by a = 1.1780 and b = -1.0625 per eV, and with those weights J = −((f↑↑ − f↓↑)a + (f↑↓ − f↓↓)b) / (2(a − b)) = 0.93 eV. The latter is the one quoted, and moving the printed numbers at random by their rounding moves it by 0.005 eV.

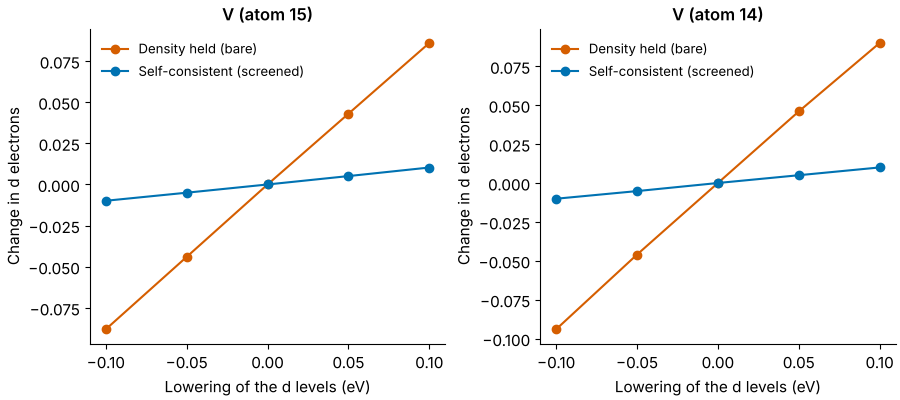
The electrons that one atom's shell gains as its levels are lowered, in the cell of 56 atoms. U is the inverse slope of the screened line less that of the bare one.

#### Results of the linear response

V (atom 15) has U = 8.75 eV in the cell of 56 atoms, from the counts. Its errors are 0.06 eV from the printed digits, 0.02 eV from the difference between counts and energies, 0.06 eV from halving the shift (by the energies), or 0.09 eV in quadrature. Its J is 0.96 ± 0.02 eV, with 0.01 from the printed digits, 0.01 from the weighting of the spins.

V (atom 14) has U = 8.86 eV in the cell of 56 atoms, from the counts. Its errors are 0.06 eV from the printed digits, 0.05 eV from the difference between counts and energies, 0.05 eV from halving the shift (by the energies), or 0.10 eV in quadrature. Its J is 0.93 ± 0.01 eV, with 0.00 from the printed digits, 0.01 from the weighting of the spins.

### The U that is adopted

All of this crystal's polymorphs share one U for each element, so that their results can be compared. It was fixed on polymorph S1, and is rounded to 0.1 eV. V takes the U that matches HSE06's moment, since a d shell's sharing of electrons with its neighbours sets bond lengths and magnetic couplings.

| Element | U (eV) | Fixed by |
| --- | --- | --- |
| V | 1.5 | HSE06's moment |

### Wall times of this state's scan and responses

```
VASP, r²SCAN+U at U = 4 eV, begun from free atoms: 56 atoms, 2×1×1 k-mesh, 1361 s with any restarts, on 16 CPU cores (AMD EPYC)
VASP, r²SCAN+U at U = 2 eV, begun from another U's orbitals: 56 atoms, 2×1×1 k-mesh, 1135 s with any restarts, on 16 CPU cores (AMD EPYC)
VASP, r²SCAN+U at U = 0 eV, begun from another U's orbitals: 56 atoms, 2×1×1 k-mesh, 867 s with any restarts, on 16 CPU cores (AMD EPYC)
VASP, r²SCAN+U at U = 6 eV, begun from another U's orbitals: 56 atoms, 2×1×1 k-mesh, 1735 s with any restarts, on 16 CPU cores (AMD EPYC)
VASP, r²SCAN+U at U = 8 eV, begun from another U's orbitals: 56 atoms, 2×1×1 k-mesh, 2921 s with any restarts, on 16 CPU cores (AMD EPYC)
VASP, r²SCAN+U at U = 10 eV, begun from another U's orbitals: 56 atoms, 2×1×1 k-mesh, 2758 s with any restarts, on 16 CPU cores (AMD EPYC)
VASP, r²SCAN's ground state, from free atoms: 56 atoms, 4×3×2 k-mesh, 3528 s with any restarts, on 60 CPU cores (AMD EPYC)
VASP, r²SCAN, with the density held, after a shift of 0 eV on atom 15: 56 atoms, 4×3×2 k-mesh, 381 s with any restarts, on 60 CPU cores (AMD EPYC)
VASP, r²SCAN, with the density held, after a shift of 0.1 eV on atom 15: 56 atoms, 4×3×2 k-mesh, 470 s with any restarts, on 60 CPU cores (AMD EPYC)
VASP, r²SCAN, with the density held, after a shift of -0.1 eV on atom 15: 56 atoms, 4×3×2 k-mesh, 496 s with any restarts, on 60 CPU cores (AMD EPYC)
VASP, r²SCAN, self-consistent, after a shift of 0.1 eV on atom 15: 56 atoms, 4×3×2 k-mesh, 963 s with any restarts, on 60 CPU cores (AMD EPYC)
VASP, r²SCAN, self-consistent, after a shift of -0.1 eV on atom 15: 56 atoms, 4×3×2 k-mesh, 985 s with any restarts, on 60 CPU cores (AMD EPYC)
VASP, r²SCAN, with the density held, after a shift of 0.05 eV on atom 15: 56 atoms, 4×3×2 k-mesh, 460 s with any restarts, on 60 CPU cores (AMD EPYC)
VASP, r²SCAN, with the density held, after a shift of -0.05 eV on atom 15: 56 atoms, 4×3×2 k-mesh, 449 s with any restarts, on 60 CPU cores (AMD EPYC)
VASP, r²SCAN, self-consistent, after a shift of 0.05 eV on atom 15: 56 atoms, 4×3×2 k-mesh, 942 s with any restarts, on 60 CPU cores (AMD EPYC)
VASP, r²SCAN, self-consistent, after a shift of -0.05 eV on atom 15: 56 atoms, 4×3×2 k-mesh, 939 s with any restarts, on 60 CPU cores (AMD EPYC)
VASP, r²SCAN, with the density held, after opposite shifts of 0.1 eV on atom 15: 56 atoms, 4×3×2 k-mesh, 476 s with any restarts, on 60 CPU cores (AMD EPYC)
VASP, r²SCAN, with the density held, after opposite shifts of -0.1 eV on atom 15: 56 atoms, 4×3×2 k-mesh, 471 s with any restarts, on 60 CPU cores (AMD EPYC)
VASP, r²SCAN, self-consistent, after opposite shifts of 0.1 eV on atom 15: 56 atoms, 4×3×2 k-mesh, 1221 s with any restarts, on 60 CPU cores (AMD EPYC)
VASP, r²SCAN, self-consistent, after opposite shifts of -0.1 eV on atom 15: 56 atoms, 4×3×2 k-mesh, 1244 s with any restarts, on 60 CPU cores (AMD EPYC)
VASP, r²SCAN's ground state, from free atoms: 56 atoms, 4×3×2 k-mesh, 8634 s with any restarts, on 16 CPU cores (AMD EPYC)
VASP, r²SCAN, with the density held, after a shift of 0 eV on atom 14: 56 atoms, 4×3×2 k-mesh, 838 s with any restarts, on 16 CPU cores (AMD EPYC)
VASP, r²SCAN, with the density held, after a shift of 0.1 eV on atom 14: 56 atoms, 4×3×2 k-mesh, 1055 s with any restarts, on 16 CPU cores (AMD EPYC)
VASP, r²SCAN, with the density held, after a shift of -0.1 eV on atom 14: 56 atoms, 4×3×2 k-mesh, 1154 s with any restarts, on 16 CPU cores (AMD EPYC)
VASP, r²SCAN, self-consistent, after a shift of 0.1 eV on atom 14: 56 atoms, 4×3×2 k-mesh, 1984 s with any restarts, on 16 CPU cores (AMD EPYC)
VASP, r²SCAN, self-consistent, after a shift of -0.1 eV on atom 14: 56 atoms, 4×3×2 k-mesh, 2221 s with any restarts, on 16 CPU cores (AMD EPYC)
VASP, r²SCAN, with the density held, after a shift of 0.05 eV on atom 14: 56 atoms, 4×3×2 k-mesh, 1021 s with any restarts, on 16 CPU cores (AMD EPYC)
VASP, r²SCAN, with the density held, after a shift of -0.05 eV on atom 14: 56 atoms, 4×3×2 k-mesh, 1032 s with any restarts, on 16 CPU cores (AMD EPYC)
VASP, r²SCAN, self-consistent, after a shift of 0.05 eV on atom 14: 56 atoms, 4×3×2 k-mesh, 1978 s with any restarts, on 16 CPU cores (AMD EPYC)
VASP, r²SCAN, self-consistent, after a shift of -0.05 eV on atom 14: 56 atoms, 4×3×2 k-mesh, 1841 s with any restarts, on 16 CPU cores (AMD EPYC)
VASP, r²SCAN, with the density held, after opposite shifts of 0.1 eV on atom 14: 56 atoms, 4×3×2 k-mesh, 1031 s with any restarts, on 16 CPU cores (AMD EPYC)
VASP, r²SCAN, with the density held, after opposite shifts of -0.1 eV on atom 14: 56 atoms, 4×3×2 k-mesh, 972 s with any restarts, on 16 CPU cores (AMD EPYC)
VASP, r²SCAN, self-consistent, after opposite shifts of 0.1 eV on atom 14: 56 atoms, 4×3×2 k-mesh, 2512 s with any restarts, on 16 CPU cores (AMD EPYC)
VASP, r²SCAN, self-consistent, after opposite shifts of -0.1 eV on atom 14: 56 atoms, 4×3×2 k-mesh, 2445 s with any restarts, on 16 CPU cores (AMD EPYC)
VASP, HSE06, begun from r²SCAN+U's orbitals: 56 atoms, 2×1×1 k-mesh, 4115 s with any restarts, on 16 CPU cores (AMD EPYC)
```

### Limits

The open shells' moments start parallel. That need not be the lowest spin order, so gaps in another order or on another k-mesh will differ. There is no spin–orbit coupling, and the atoms are held where r²SCAN+rVV10 put them. The runs leave out rVV10. A U belongs to the projectors on which it acts, here those of VASP's V_sv_GW, and doesn't carry over to another code or another PAW file. Plain r²SCAN makes this state a metal. The linear response includes the refilling of levels. Only the atoms named were shifted. Any other kind of site may answer differently, which the errors leave out. A matched U is a fit to HSE06, and the linear response's is a curvature of r²SCAN's energy, so the two need not agree, and neither's error covers their difference. The response is from one cell only, whose size is untested, for V (atom 15), V (atom 14). 1 of the 8 V atoms never reach HSE06's moment, and the error of that match leaves them out. HSE06 started from a second run at U = 4 eV, which didn't end at the scan's energy, so the match may compare two fillings of the orbitals. The cell's net moment with no U is 9.054 μB with the scan's k-mesh and smearing and 8.563 with the response's, so it isn't converged in those.

## Field gradients and hyperfine fields at the nuclei of VXe2Se3N, polymorph S1

A nucleus with a spin above 1/2 isn't spherical, so its energy depends on its direction in the gradient of the electric field at its site. That gradient is a traceless tensor, zero at a cubic site, and comes mostly from the atom's own p and d electrons close to the nucleus. It is therefore a sensitive mark of how a site is bonded. Its principal values are ordered so that |Vxx| ≤ |Vyy| ≤ |Vzz|, and it is described by Vzz and the asymmetry η = |Vxx − Vyy|/|Vzz|. The sign of Vzz means little where η is near 1.

VASP finds the tensor from the all-electron density that the PAW method rebuilds inside each atom. The structures are held as they were relaxed in r²SCAN+rVV10, and the dispersion term, which hardly touches the density, is left out here. Each run is made in r²SCAN and again in LAK, a meta-GGA of another design, and the difference is the error bar. Each functional has its own zero of total energy, so the two energies can't be compared. The bar shows how far a value hangs on the functional, and leaves out the error of the structure, vibrations and spin–orbit coupling. Like atoms' values are averaged. A gradient under 0.005×10²¹ V/m² is within the numerical noise, and gets no η or coupling.

The coupling C_Q = eQVzz/h sets the levels of H = h C_Q [3Iz² − I(I + 1) + η(Ix² − Iy²)]/(4I(2I − 1)), whose transitions in no magnetic field are the lines of quadrupole resonance. Nuclear constants, which are inputs: ¹⁴N, spin 1, Q = 20.44 mb; ⁵¹V, spin 7/2, Q = -52 mb; ¹³¹Xe, spin 3/2, Q = -114 mb. The usual NMR nuclei of Se have no quadrupole moment, so their gradients split no NMR line.

In a magnet, the spin density at and around a nucleus gives it a field. The contact part has a share from the valence electrons and one from the core, which their exchange polarises. VASP estimates the core's share afterwards, and in PBE whatever the valence's functional. The field at an ion with a large moment also hangs strongly on how exchange is treated, so it is far less sure than the change between two meta-GGAs says. The core here is only what the PAW file freezes, so a semicore s shell that the file treats as valence counts in the valence share. The two shares have opposite signs at an ion with a large moment. The dipolar part, from the spin density round the nucleus, is a traceless tensor, of which the principal value of largest size is given. The orbital part is left out.

Polymorph S1 has the space group P1 and 56 atoms in its cell. Taken as metals: VXe2Se3N, VN.

Spins in S1 are collinear and opposed, the lowest order found in this cell. The atoms of S1 stay where they were relaxed with parallel spins, and ± leaves out relaxing them again. No phase here has a Hubbard U.

For reference, V2Se9, Xe, VN and N2 are relaxed in the same way and put through the same calculation. They made up the lowest mixture of competing phases at 0 K in the learned potential of the structure search. DFT may favour another mixture, so a sample that split could hold other phases, with other spectra.

### VXe2Se3N, polymorph S1

Within 0.02 Å its space group is P1, and its cell of 56 atoms has these vectors in Å, which fix x, y and z: a₁ = (6.9084, -0.0212, -0.0141); a₂ = (-2.1009, 11.1512, 0.0410); a₃ = (-2.5174, -3.9641, 23.5128). Each atom's number in VASP's tables for this cell (a supercell has its own), its site and its fractional coordinates are:

```
  1 N1    0.66992 0.15942 0.98410
  2 N2    0.25737 0.38879 0.28724
  3 N3    0.33911 0.44303 0.25947
  4 N4    0.58748 0.07419 0.95772
  5 N5    0.78388 0.40080 0.12958
  6 N6    0.35567 0.30519 0.41646
  7 N7    0.25784 0.23837 0.43536
  8 N8    0.66130 0.32502 0.11006
  9 V1    0.76199 0.15931 0.63439
 10 V2    0.61328 0.42115 0.75623
 11 V3    0.25941 0.15825 0.63399
 12 V4    0.50297 0.98112 0.76100
 13 V5    0.11535 0.71807 0.63813
 14 V6    0.01710 0.98206 0.76082
 15 V7    0.65751 0.71987 0.63914
 16 V8    0.15397 0.42201 0.75675
 17 Se1   0.44092 0.59992 0.78640
 18 Se2   0.72173 0.95492 0.67985
 19 Se3   0.94672 0.03523 0.56837
 20 Se4   0.42041 0.74848 0.71638
 21 Se5   0.40267 0.38388 0.83084
 22 Se6   0.37203 0.76116 0.56985
 23 Se7   0.93862 0.57407 0.79759
 24 Se8   0.21527 0.95327 0.67764
 25 Se9   0.44993 0.03701 0.56875
 26 Se10  0.54844 0.18617 0.71636
 27 Se11  0.89846 0.37836 0.82512
 28 Se12  0.51575 0.24398 0.57072
 29 Se13  0.82151 0.10248 0.82519
 30 Se14  0.34831 0.39100 0.67326
 31 Se15  0.33214 0.56619 0.59796
 32 Se16  0.05619 0.18702 0.71667
 33 Se17  0.75397 0.89553 0.82276
 34 Se18  0.01394 0.24495 0.57101
 35 Se19  0.32398 0.10543 0.82796
 36 Se20  0.84849 0.39198 0.67828
 37 Se21  0.82840 0.54148 0.60748
 38 Se22  0.92380 0.74883 0.72182
 39 Se23  0.25587 0.89559 0.82540
 40 Se24  0.86738 0.75607 0.56366
 41 Xe1   0.93020 0.45965 0.44266
 42 Xe2   0.20335 0.28055 0.97191
 43 Xe3   0.67096 0.06980 0.41294
 44 Xe4   0.95052 0.77687 0.14087
 45 Xe5   0.35000 0.55956 0.10991
 46 Xe6   0.36348 0.68654 0.94759
 47 Xe7   0.50508 0.81828 0.25831
 48 Xe8   0.11374 0.17839 0.13524
 49 Xe9   0.91316 0.60138 0.28290
 50 Xe10  0.80270 0.50890 0.98581
 51 Xe11  0.09302 0.86161 0.42863
 52 Xe12  0.67187 0.22040 0.25696
 53 Xe13  0.51379 0.95905 0.09842
 54 Xe14  0.97664 0.90494 0.98319
 55 Xe15  0.10994 0.03783 0.29124
 56 Xe16  0.50096 0.65250 0.40898
```

| Site | Atoms in the cell | Neighbours (within 1.2 times either atom's nearest, as they are or scaled by covalent radii, with no atom but hydrogen between; a cation among anions lists only those) |
| --- | --- | --- |
| N1 | 1 | 1 N at 1.10 Å; 4 Xe at 3.73–3.91 Å; 1 Xe at 4.44 Å |
| N2 | 1 | 1 N at 1.10 Å; 6 Xe at 3.70–4.08 Å |
| N3 | 1 | 1 N at 1.10 Å; 7 Xe at 3.72–4.20 Å |
| N4 | 1 | 1 N at 1.10 Å; 3 Xe at 3.63–3.87 Å; 1 Xe at 4.34 Å |
| N5 | 1 | 1 N at 1.10 Å; 7 Xe at 3.71–4.17 Å |
| N6 | 1 | 1 N at 1.10 Å; 5 Xe at 3.75–3.97 Å |
| N7 | 1 | 1 N at 1.10 Å; 5 Xe at 3.68–4.19 Å |
| N8 | 1 | 1 N at 1.10 Å; 7 Xe at 3.72–4.24 Å |
| V1 | 1 | 8 Se at 2.57–2.68 Å |
| V2 | 1 | 7 Se at 2.46–2.64 Å |
| V3 | 1 | 8 Se at 2.57–2.66 Å |
| V4 | 1 | 8 Se at 2.56–2.67 Å |
| V5 | 1 | 7 Se at 2.48–2.64 Å |
| V6 | 1 | 8 Se at 2.55–2.67 Å |
| V7 | 1 | 7 Se at 2.47–2.65 Å |
| V8 | 1 | 7 Se at 2.48–2.64 Å |
| Se1 | 1 | 2 V at 2.51–2.60 Å; 2 Se at 2.55–2.79 Å; 1 Xe at 3.97 Å |
| Se2 | 1 | 4 V at 2.60–2.68 Å; 2 Se at 3.11–3.12 Å |
| Se3 | 1 | 1 Se at 2.33 Å; 2 V at 2.57 Å; 2 Xe at 3.97–4.10 Å |
| Se4 | 1 | 1 Se at 2.55 Å; 3 V at 2.60–2.64 Å; 1 Se at 3.12 Å |
| Se5 | 1 | 2 V at 2.46–2.48 Å; 1 Se at 2.79 Å; 3 Xe at 4.03–4.28 Å |
| Se6 | 1 | 1 Se at 2.38 Å; 2 V at 2.57–2.60 Å; 2 Xe at 4.12 Å |
| Se7 | 1 | 1 Se at 2.38 Å; 2 V at 2.57–2.64 Å; 1 Se at 2.88 Å; 1 Xe at 4.27 Å |
| Se8 | 1 | 4 V at 2.55–2.66 Å |
| Se9 | 1 | 1 Se at 2.30 Å; 2 V at 2.57 Å; 2 Xe at 3.98–4.22 Å |
| Se10 | 1 | 4 V at 2.60–2.67 Å |
| Se11 | 1 | 1 Se at 2.38 Å; 2 V at 2.56–2.60 Å; 2 Xe at 4.10–4.29 Å; 1 Xe at 4.70 Å |
| Se12 | 1 | 1 Se at 2.30 Å; 2 V at 2.57–2.59 Å; 1 Xe at 4.35 Å |
| Se13 | 1 | 1 Se at 2.30 Å; 2 V at 2.57–2.58 Å; 1 Xe at 4.18 Å |
| Se14 | 1 | 3 V at 2.49–2.61 Å; 1 Se at 2.88 Å |
| Se15 | 1 | 1 Se at 2.38 Å; 2 V at 2.58–2.64 Å; 1 Se at 2.88 Å; 1 Xe at 4.28 Å |
| Se16 | 1 | 4 V at 2.57–2.67 Å; 1 Se at 3.11 Å |
| Se17 | 1 | 1 Se at 2.30 Å; 2 V at 2.58–2.60 Å; 1 Xe at 3.97 Å |
| Se18 | 1 | 1 Se at 2.33 Å; 2 V at 2.57 Å; 2 Xe at 4.24–4.26 Å |
| Se19 | 1 | 1 Se at 2.33 Å; 2 V at 2.56–2.56 Å; 1 Xe at 3.98 Å |
| Se20 | 1 | 1 Se at 2.57 Å; 3 V at 2.61–2.63 Å |
| Se21 | 1 | 2 V at 2.50–2.59 Å; 2 Se at 2.57–2.76 Å; 1 Xe at 4.10 Å |
| Se22 | 1 | 3 V at 2.50–2.61 Å; 1 Se at 2.88 Å |
| Se23 | 1 | 1 Se at 2.33 Å; 2 V at 2.56–2.57 Å; 2 Xe at 4.11–4.42 Å |
| Se24 | 1 | 2 V at 2.47–2.48 Å; 1 Se at 2.76 Å; 3 Xe at 3.98–4.24 Å |
| Xe1 | 1 | 3 N at 3.68–3.97 Å; 4 Se at 4.10–4.28 Å |
| Xe2 | 1 | 3 N at 3.73–3.87 Å; 4 Se at 3.98–4.29 Å; 1 N at 4.24 Å |
| Xe3 | 1 | 3 N at 3.75–4.09 Å; 4 Se at 4.10–4.35 Å |
| Xe4 | 1 | 1 N at 4.17 Å |
| Xe5 | 1 | 4 N at 3.72–4.09 Å |
| Xe6 | 1 | 4 Se at 3.97–4.27 Å; 1 N at 4.34 Å; 1 Se at 4.70 Å |
| Xe7 | 1 | 1 N at 4.20 Å |
| Xe8 | 1 | 5 N at 3.71–3.98 Å; 1 N at 4.44 Å |
| Xe9 | 1 | 4 N at 3.70–3.98 Å |
| Xe10 | 1 | 3 N at 3.82–3.97 Å; 2 Se at 4.10–4.28 Å |
| Xe11 | 1 | 4 Se at 3.97–4.12 Å; 1 N at 4.19 Å |
| Xe12 | 1 | 5 N at 3.72–4.08 Å |
| Xe13 | 1 | 3 N at 3.83–4.05 Å |
| Xe14 | 1 | 1 N at 3.63 Å; 1 Se at 3.97 Å; 1 Se at 4.42 Å |
| Xe15 | 1 | 3 N at 3.79–3.94 Å |
| Xe16 | 1 | 3 N at 3.86–3.94 Å; 2 Se at 4.12–4.15 Å |

The main run is in r²SCAN, on a 6×4×2 mesh of k-points. Its settings, its last cycles and its gradients are:

```
ENCUT = 600
LASPH = True
EDIFF = 1.12e-05
ISMEAR = 0
SIGMA = 0.1
ISPIN = 2
METAGGA = R2SCAN
LEFG = True
LHYPERFINE = True
NGYROMAG = 1 1 1 1

       N       E                     dE             d eps       ncg     rms          rms(c)
DAV:  26    -0.946034763822E+03    0.44253E-04   -0.14433E-04 41670   0.655E-02    0.112E-02
DAV:  27    -0.946034768291E+03   -0.44688E-05   -0.15463E-04 41415   0.412E-02    0.915E-03
DAV:  28    -0.946034765378E+03    0.29126E-05   -0.67640E-06 21825   0.281E-02
   1 F= -.94603477E+03 E0= -.94600398E+03  d E =-.615753E-01  mag=    -4.8730

Electric field gradients (V/A^2)
---------------------------------------------------------------------
 ion       V_xx      V_yy      V_zz      V_xy      V_xz      V_yz
---------------------------------------------------------------------
   1      42.369   -44.332     1.963   -38.357   -29.151   -74.330
   2      18.418   -15.180    -3.238   -52.554    48.345    66.078
   3      18.375   -15.238    -3.137   -52.551    48.330    65.991
   4      41.527   -43.997     2.469   -38.763   -28.265   -74.694
   5      -1.048   -26.013    27.061   -69.244   -41.671   -49.976
   6       8.736   -37.779    29.043   -67.668    36.459    51.468
   7       8.287   -37.969    29.682   -67.316    36.585    51.322
   8      -0.937   -26.121    27.058   -69.173   -41.883   -50.014
   9     -13.667    41.398   -27.731     1.000     3.121    -0.600
  10      18.249    -2.763   -15.486     3.401     7.521    17.471
  11      -7.750    28.187   -20.436     1.412     0.193    -4.498
  12     -15.014    43.053   -28.039     1.543     2.741     0.272
  13      18.631    -7.859   -10.772   -16.998   -10.494    18.767
  14      -7.969    28.671   -20.702     2.164     0.046    -3.970
  15      19.493    -1.995   -17.498     3.580     6.577    15.588
  16      16.948    -8.628    -8.320   -16.558   -10.662    20.439
  17    -219.555   218.501     1.054   -54.003    40.312  -365.358
  18       2.723    46.200   -48.923    -4.249    -5.509   -29.175
  19    -159.663   400.837  -241.174     3.826    -2.891   -81.408
  20    -152.529   139.327    13.202   -31.188    23.212  -148.461
  21     -51.693   129.027   -77.334    -6.659     6.442     5.428
  22    -103.367   298.692  -195.326   -13.377     8.400   -64.711
  23    -165.883   302.535  -136.651   -32.349    17.572  -295.167
  24      -1.345    34.246   -32.901     3.533    18.419   -27.477
  25    -153.120   388.144  -235.024     5.041     2.661   -94.139
  26      -2.256    46.495   -44.239    -6.861    -5.658   -25.433
  27    -102.938   298.663  -195.726   -14.093    10.645   -59.776
  28    -140.148   344.990  -204.842     3.921     0.365   116.743
  29    -143.810   387.277  -243.467     8.550     2.616   -89.961
  30     -11.052    28.281   -17.229    -5.588    -1.737     6.047
  31    -165.843   300.740  -134.897   -32.153    16.898  -298.472
  32      -1.120    39.533   -38.412     4.231    15.263   -25.347
  33    -133.127   341.528  -208.401     7.451     0.252   121.794
  34    -119.208   305.312  -186.104     1.475    -1.137   100.750
  35    -167.223   402.252  -235.029     6.721    -5.222   -82.593
  36    -140.758   127.357    13.401   -28.416    19.904  -137.926
  37    -223.733   224.661    -0.928   -53.786    38.532  -369.338
  38     -15.101    32.447   -17.346    -6.251    -3.602     5.626
  39    -127.573   307.534  -179.961     3.347    -1.617    99.848
  40     -51.341   138.705   -87.363    -4.464     5.262    -9.640
  41     -12.258     1.694    10.564    13.444     0.045    -0.951
  42      -6.486     0.253     6.233     5.911     6.403    -0.757
  43      -8.779     2.308     6.471     8.685    -4.039    -1.995
  44      -2.725     0.219     2.507     9.071    -0.091     3.146
  45      -1.329     2.713    -1.384     9.310     0.714    -5.139
  46      -8.050     2.212     5.837    13.626     3.541    -1.030
  47      -0.886    -0.178     1.064    10.503    -0.216    -5.058
  48      -5.682     1.113     4.568     6.737     4.093     1.555
  49      -0.151     0.911    -0.760    10.795     0.084    -0.156
  50      -7.068    -1.349     8.417     9.390    -0.103     3.041
  51      -5.571    -3.148     8.718     7.906     2.499     2.636
  52      -6.866    -2.596     9.462     9.074    -2.327     2.884
  53      -4.780    -0.508     5.288     8.008    -2.088     1.917
  54      -5.962     1.044     4.918    12.342    -4.879    -0.368
  55      -0.408    -0.751     1.160     9.611    -0.133     1.534
  56      -9.292     0.326     8.966    10.690     0.224    -1.100
```

For an error bar it is repeated in LAK, on a 6×4×2 mesh of k-points. Its settings, its last cycles and its gradients are:

```
ENCUT = 600
LASPH = True
EDIFF = 1.12e-05
ISMEAR = 0
SIGMA = 0.1
ISPIN = 2
METAGGA = LAK
LEFG = True
LHYPERFINE = True
NGYROMAG = 1 1 1 1

       N       E                     dE             d eps       ncg     rms          rms(c)
DAV:  25     0.830720502528E+03    0.33745E-04   -0.96308E-05 42765   0.512E-02    0.161E-02
DAV:  26     0.830720545196E+03    0.42668E-04   -0.43604E-05 31425   0.542E-02    0.116E-02
DAV:  27     0.830720555737E+03    0.10540E-04   -0.78372E-05 35025   0.460E-02
   1 F= 0.83072056E+03 E0= 0.83074572E+03  d E =-.503282E-01  mag=    -4.7326

Electric field gradients (V/A^2)
---------------------------------------------------------------------
 ion       V_xx      V_yy      V_zz      V_xy      V_xz      V_yz
---------------------------------------------------------------------
   1      41.348   -42.998     1.650   -37.333   -28.488   -72.353
   2      17.861   -14.683    -3.178   -51.211    46.953    64.333
   3      17.956   -14.981    -2.976   -51.106    47.136    64.250
   4      40.294   -42.549     2.255   -37.756   -27.526   -72.818
   5      -0.919   -25.498    26.417   -67.392   -40.572   -48.677
   6       8.550   -36.725    28.175   -65.956    35.409    50.086
   7       8.069   -37.074    29.005   -65.470    35.661    50.013
   8      -0.996   -25.381    26.378   -67.346   -40.758   -48.726
   9     -14.478    43.417   -28.939     1.070     3.020    -0.614
  10      17.771    -4.698   -13.073     4.051     6.837    18.815
  11      -9.231    32.152   -22.922     1.668     0.226    -4.414
  12     -15.816    44.909   -29.092     1.590     2.703     0.173
  13      18.241    -8.732    -9.509   -17.382    -9.786    18.770
  14      -9.320    32.728   -23.408     2.431     0.138    -3.688
  15      19.112    -2.670   -16.443     3.967     6.048    15.714
  16      16.029   -10.192    -5.836   -17.159    -9.767    21.358
  17    -232.462   229.104     3.358   -56.131    42.590  -373.513
  18       2.716    50.898   -53.614    -4.394    -5.752   -27.721
  19    -163.007   405.558  -242.551     4.186    -3.577   -84.730
  20    -158.190   142.383    15.807   -31.504    24.106  -153.525
  21     -63.207   128.366   -65.159    -6.823     7.107     8.333
  22    -105.518   298.255  -192.737   -13.605     8.398   -67.447
  23    -169.188   304.128  -134.940   -32.673    19.246  -297.709
  24      -2.740    38.049   -35.308     6.003    18.970   -25.042
  25    -154.558   387.914  -233.356     4.629     4.284   -96.595
  26      -5.126    53.364   -48.238    -8.441    -6.736   -22.582
  27    -105.122   296.943  -191.821   -14.524    11.183   -62.361
  28    -143.871   345.950  -202.079     3.915     1.572   117.400
  29    -145.310   387.031  -241.722     8.443     4.198   -92.130
  30     -10.411    22.257   -11.846    -5.357    -1.855    10.144
  31    -169.785   302.992  -133.206   -32.833    17.812  -301.765
  32      -4.621    45.880   -41.259     7.080    15.656   -21.333
  33    -135.967   342.137  -206.171     7.303     1.348   122.682
  34    -124.708   308.932  -184.224     2.643    -1.602   102.483
  35    -171.575   406.802  -235.227     7.187    -6.245   -86.181
  36    -143.435   127.328    16.107   -28.416    19.611  -140.484
  37    -237.281   235.233     2.048   -55.549    41.090  -379.155
  38     -15.693    29.180   -13.487    -6.021    -4.471     9.898
  39    -134.423   312.266  -177.843     4.720    -1.792   102.900
  40     -58.997   139.113   -80.116    -4.042     6.749   -13.430
  41     -10.535     1.803     8.732    14.971     0.069    -0.095
  42      -3.968     2.240     1.728     6.646     7.382    -2.493
  43      -8.170     5.315     2.854     9.719    -4.642    -2.090
  44      -3.745     0.957     2.787    10.634    -0.059     3.921
  45      -0.835     2.787    -1.952    10.247     0.906    -7.221
  46      -6.852     2.975     3.877    16.220     3.753     0.030
  47      -1.292     0.374     0.918    12.518    -0.210    -6.044
  48      -5.787     1.475     4.312     7.432     4.413     1.670
  49       0.651     0.689    -1.339    11.850    -0.151    -0.185
  50      -9.008    -0.193     9.201    11.374     0.303     2.351
  51      -3.983    -0.239     4.222     9.523     2.773     2.446
  52      -8.171    -2.716    10.887     9.968    -2.512     3.296
  53      -7.021     0.215     6.806     9.528    -2.700     1.739
  54      -4.808     3.150     1.657    14.129    -5.639     0.460
  55      -1.633    -0.155     1.787    11.378    -0.110     3.048
  56     -11.852     2.436     9.416    12.857     0.601    -1.259
```

VASP's hyperfine couplings need a net moment, so for those the cell is run in r²SCAN with its spins parallel, as a strong field would leave them.

```
       N       E                     dE             d eps       ncg     rms          rms(c)
DAV:  26    -0.945943644208E+03    0.51713E-04   -0.31814E-04 45690   0.799E-02    0.191E-02
DAV:  27    -0.945943628650E+03    0.15558E-04   -0.17916E-04 48435   0.555E-02    0.166E-02
DAV:  28    -0.945943618097E+03    0.10553E-04   -0.22326E-05 27210   0.372E-02
   1 F= -.94594362E+03 E0= -.94591978E+03  d E =-.476784E-01  mag=     8.3789
```

In r²SCAN, every nucleus was given a gyromagnetic ratio of 1 MHz/T, so a coupling in MHz, times half of the cell's moment of 8.379 μB, is a field in tesla.

```
Fermi contact (isotropic) hyperfine coupling parameter (MHz)
 -------------------------------------------------------------
  ion      A_pw      A_1PS     A_1AE     A_1c      A_tot
 -------------------------------------------------------------
   1       0.001     0.001     0.000    -0.001     0.000
   2      -0.000    -0.000    -0.000     0.000    -0.000
   3      -0.000    -0.000    -0.000     0.000    -0.000
   4       0.001     0.001     0.021     0.000     0.021
   5      -0.000    -0.000    -0.000    -0.000    -0.000
   6      -0.000    -0.000    -0.001     0.000    -0.001
   7      -0.000    -0.000    -0.003    -0.000    -0.003
   8      -0.000    -0.000    -0.000     0.000    -0.000
   9       2.998     2.996     4.263    -4.551     4.265
  10       3.413     3.411     4.370    -5.190     4.372
  11       2.892     2.890     4.134    -4.391     4.136
  12       2.885     2.883     4.075    -4.381     4.077
  13       3.511     3.509     4.460    -5.340     4.462
  14       2.701     2.699     3.868    -4.102     3.870
  15       3.554     3.552     4.527    -5.404     4.529
  16       3.526     3.524     4.465    -5.363     4.468
  17       0.027     0.028    -1.372     0.021    -1.373
  18       0.056     0.059    -1.017     0.049    -1.020
  19       0.043     0.045     0.600     0.045     0.597
  20       0.046     0.047    -1.877     0.036    -1.879
  21       0.049     0.052    -0.245     0.046    -0.248
  22       0.039     0.041    -0.176     0.037    -0.178
  23       0.045     0.047    -0.955     0.041    -0.957
  24       0.065     0.068    -1.457     0.056    -1.460
  25       0.040     0.043     0.282     0.041     0.280
  26       0.058     0.061    -1.117     0.050    -1.120
  27       0.038     0.040    -0.153     0.037    -0.155
  28       0.036     0.038    -0.532     0.033    -0.533
  29       0.042     0.044     0.249     0.042     0.246
  30       0.068     0.071    -1.157     0.060    -1.161
  31       0.046     0.048    -0.964     0.042    -0.966
  32       0.055     0.058    -1.128     0.047    -1.131
  33       0.039     0.041    -0.556     0.036    -0.558
  34       0.033     0.034    -0.485     0.030    -0.487
  35       0.039     0.041     0.430     0.040     0.428
  36       0.048     0.050    -1.877     0.039    -1.879
  37       0.027     0.028    -1.488     0.021    -1.489
  38       0.067     0.070    -1.162     0.059    -1.165
  39       0.031     0.033    -0.445     0.029    -0.446
  40       0.040     0.042    -0.226     0.037    -0.228
  41       0.001     0.001     0.017    -0.001     0.017
  42       0.001     0.001    -0.054    -0.002    -0.054
  43      -0.000    -0.000     0.119     0.001     0.119
  44       0.000     0.000     0.001    -0.000     0.001
  45       0.000     0.000     0.000    -0.000     0.000
  46       0.002     0.001    -0.022    -0.002    -0.022
  47      -0.000    -0.000     0.001     0.000     0.001
  48       0.000     0.000    -0.003    -0.000    -0.003
  49       0.000     0.000    -0.000    -0.000    -0.000
  50       0.001     0.001    -0.011    -0.001    -0.011
  51       0.002     0.002    -0.062    -0.002    -0.062
  52      -0.000    -0.000     0.002     0.000     0.003
  53       0.000     0.000    -0.002    -0.000    -0.002
  54       0.000     0.000    -0.002    -0.000    -0.002
  55       0.000     0.000    -0.001    -0.000    -0.001
  56       0.001     0.001     0.009    -0.001     0.009

Dipolar hyperfine coupling parameters (MHz)
 ---------------------------------------------------------------------
  ion      A_xx      A_yy      A_zz      A_xy      A_xz      A_yz
 ---------------------------------------------------------------------
   1      -0.005    -0.003     0.008    -0.000     0.000    -0.001
   2      -0.004    -0.004     0.008    -0.000     0.000     0.000
   3      -0.004    -0.004     0.009    -0.000     0.000     0.000
   4      -0.005    -0.004     0.009     0.000     0.000     0.001
   5      -0.004    -0.004     0.009    -0.000     0.000    -0.000
   6      -0.004    -0.003     0.007     0.000    -0.000    -0.001
   7      -0.004    -0.003     0.007     0.000     0.000    -0.001
   8      -0.004    -0.004     0.009    -0.000     0.000    -0.000
   9       0.804    -1.407     0.603    -0.010    -0.012    -0.076
  10      -0.612     0.347     0.265    -0.131    -0.267    -0.393
  11       0.794    -1.252     0.459    -0.012     0.002    -0.024
  12       0.690    -1.301     0.611     0.021    -0.026    -0.053
  13      -0.677     0.329     0.348     0.159     0.248    -0.423
  14       0.627    -1.078     0.451    -0.053     0.010    -0.057
  15      -0.630     0.278     0.351    -0.100    -0.221    -0.296
  16      -0.578     0.285     0.293     0.174     0.264    -0.452
  17      -0.780     0.303     0.476    -0.100     0.169    -0.728
  18       0.015    -0.305     0.290    -0.031     0.032     0.103
  19      -0.813     1.048    -0.235     0.013    -0.013    -0.173
  20      -0.273     0.253     0.019    -0.064     0.034    -0.583
  21      -0.603     0.504     0.100     0.015     0.052    -0.907
  22      -0.802     1.366    -0.563     0.015     0.020    -0.162
  23      -0.728     0.985    -0.257    -0.067     0.073    -0.712
  24      -0.996     0.058     0.939    -0.238    -0.121     0.103
  25      -0.779     0.982    -0.203     0.024    -0.044    -0.115
  26      -0.263    -0.244     0.507     0.050    -0.009     0.079
  27      -0.744     1.353    -0.608     0.020    -0.001    -0.149
  28      -0.897     1.233    -0.336     0.020    -0.006     0.340
  29      -0.676     1.031    -0.355     0.018    -0.080    -0.115
  30      -0.802     0.007     0.795    -0.031     0.059    -0.384
  31      -0.747     0.995    -0.248    -0.063     0.074    -0.711
  32      -0.196    -0.274     0.470    -0.220     0.010     0.058
  33      -0.851     1.316    -0.464     0.006     0.001     0.356
  34      -0.979     1.309    -0.330     0.026     0.058     0.459
  35      -0.917     0.980    -0.063    -0.004     0.110    -0.163
  36      -0.210     0.198     0.012    -0.053     0.064    -0.511
  37      -0.819     0.357     0.462    -0.080     0.179    -0.686
  38      -0.800     0.010     0.790    -0.015     0.112    -0.362
  39      -1.017     1.183    -0.165     0.044     0.055     0.410
  40      -0.940     0.767     0.173     0.026     0.090    -0.514
  41       0.012     0.001    -0.014     0.007    -0.001    -0.009
  42       0.009     0.032    -0.041     0.002    -0.010    -0.009
  43      -0.003    -0.032     0.035     0.000     0.001     0.009
  44      -0.004    -0.004     0.008     0.000    -0.000    -0.000
  45      -0.004    -0.005     0.009     0.000     0.000    -0.000
  46       0.023    -0.001    -0.022     0.015     0.009    -0.028
  47      -0.004    -0.004     0.008     0.000     0.000     0.000
  48      -0.004    -0.005     0.009    -0.000     0.000    -0.000
  49      -0.004    -0.004     0.008    -0.000    -0.000    -0.001
  50       0.010     0.015    -0.026     0.004    -0.001    -0.013
  51       0.011     0.038    -0.050     0.007    -0.008    -0.010
  52      -0.004    -0.004     0.008     0.000    -0.000    -0.000
  53      -0.004    -0.004     0.008    -0.000    -0.000    -0.001
  54       0.003     0.015    -0.018    -0.000    -0.009    -0.008
  55      -0.003    -0.005     0.008    -0.000     0.000     0.001
  56       0.008     0.015    -0.022     0.003     0.004    -0.008
```

VASP's hyperfine couplings need a net moment, so for those the cell is run in LAK with its spins parallel, as a strong field would leave them.

```
       N       E                     dE             d eps       ncg     rms          rms(c)
DAV:  25     0.830788825491E+03    0.63228E-04   -0.27655E-04 51045   0.795E-02    0.197E-02
DAV:  26     0.830788849545E+03    0.24054E-04   -0.12539E-04 42840   0.573E-02    0.133E-02
DAV:  27     0.830788859156E+03    0.96114E-05   -0.52769E-05 32520   0.378E-02
   1 F= 0.83078886E+03 E0= 0.83080744E+03  d E =-.371687E-01  mag=     8.3535
```

In LAK, every nucleus was given a gyromagnetic ratio of 1 MHz/T, so a coupling in MHz, times half of the cell's moment of 8.354 μB, is a field in tesla.

```
Fermi contact (isotropic) hyperfine coupling parameter (MHz)
 -------------------------------------------------------------
  ion      A_pw      A_1PS     A_1AE     A_1c      A_tot
 -------------------------------------------------------------
   1       0.001     0.001     0.001    -0.001     0.001
   2      -0.000    -0.000    -0.000     0.000    -0.000
   3      -0.000    -0.000    -0.000     0.000    -0.000
   4       0.001     0.001     0.028     0.000     0.028
   5      -0.000    -0.000    -0.000    -0.000    -0.000
   6      -0.001    -0.001    -0.002     0.001    -0.002
   7      -0.000    -0.000    -0.004    -0.000    -0.004
   8      -0.000    -0.000    -0.000     0.000    -0.000
   9       3.113     3.112     4.642    -4.715     4.643
  10       3.410     3.409     4.630    -5.173     4.632
  11       3.056     3.055     4.574    -4.628     4.575
  12       3.042     3.041     4.499    -4.607     4.500
  13       3.538     3.537     4.778    -5.367     4.779
  14       2.887     2.885     4.288    -4.372     4.290
  15       3.611     3.609     4.880    -5.477     4.881
  16       3.548     3.547     4.740    -5.383     4.742
  17       0.033     0.032    -1.735     0.021    -1.735
  18       0.069     0.069    -1.629     0.049    -1.629
  19       0.053     0.053     0.385     0.047     0.385
  20       0.054     0.053    -2.570     0.034    -2.570
  21       0.065     0.065    -0.514     0.051    -0.514
  22       0.045     0.045    -0.386     0.036    -0.386
  23       0.052     0.052    -1.272     0.039    -1.272
  24       0.077     0.077    -2.140     0.053    -2.139
  25       0.049     0.049     0.113     0.042     0.113
  26       0.070     0.070    -1.869     0.049    -1.869
  27       0.045     0.045    -0.330     0.036    -0.330
  28       0.046     0.046    -0.789     0.035    -0.789
  29       0.052     0.051     0.090     0.044     0.091
  30       0.084     0.084    -1.854     0.061    -1.854
  31       0.054     0.053    -1.274     0.041    -1.274
  32       0.066     0.066    -1.835     0.045    -1.835
  33       0.050     0.050    -0.821     0.039    -0.821
  34       0.043     0.043    -0.761     0.033    -0.761
  35       0.047     0.047    -0.028     0.040    -0.028
  36       0.057     0.057    -2.572     0.037    -2.572
  37       0.033     0.032    -1.873     0.020    -1.873
  38       0.084     0.083    -1.925     0.060    -1.925
  39       0.044     0.044    -0.712     0.034    -0.712
  40       0.049     0.049    -0.551     0.038    -0.552
  41       0.001     0.001     0.019    -0.001     0.019
  42       0.002     0.002    -0.074    -0.002    -0.074
  43      -0.000    -0.000     0.147     0.001     0.147
  44       0.000     0.000     0.002    -0.000     0.002
  45       0.000     0.000     0.000    -0.000     0.001
  46       0.002     0.002    -0.055    -0.002    -0.054
  47       0.000     0.000     0.002     0.000     0.002
  48       0.000     0.000     0.000    -0.000     0.000
  49       0.000     0.000    -0.002    -0.000    -0.002
  50       0.001     0.001    -0.024    -0.001    -0.024
  51       0.002     0.002    -0.085    -0.002    -0.085
  52       0.000     0.000     0.001    -0.000     0.001
  53       0.000     0.000    -0.001    -0.000    -0.001
  54       0.001     0.001    -0.008    -0.001    -0.008
  55       0.000     0.000    -0.000    -0.000    -0.000
  56       0.001     0.001     0.005    -0.001     0.005

Dipolar hyperfine coupling parameters (MHz)
 ---------------------------------------------------------------------
  ion      A_xx      A_yy      A_zz      A_xy      A_xz      A_yz
 ---------------------------------------------------------------------
   1      -0.005    -0.003     0.008    -0.000    -0.000    -0.001
   2      -0.004    -0.004     0.008     0.000     0.000     0.000
   3      -0.004    -0.004     0.009    -0.000     0.000     0.000
   4      -0.005    -0.004     0.009     0.000     0.000     0.001
   5      -0.004    -0.004     0.009    -0.000     0.000     0.000
   6      -0.004    -0.003     0.007    -0.000    -0.000    -0.001
   7      -0.004    -0.003     0.007     0.000     0.000    -0.001
   8      -0.004    -0.004     0.009    -0.000     0.000    -0.000
   9       0.801    -1.433     0.633    -0.012    -0.009    -0.066
  10      -0.653     0.431     0.222    -0.139    -0.270    -0.447
  11       0.807    -1.320     0.513    -0.011     0.001    -0.033
  12       0.720    -1.351     0.632     0.019    -0.018    -0.051
  13      -0.728     0.396     0.332     0.160     0.247    -0.429
  14       0.662    -1.155     0.493    -0.044    -0.000    -0.057
  15      -0.665     0.324     0.341    -0.102    -0.222    -0.304
  16      -0.589     0.343     0.247     0.181     0.259    -0.487
  17      -0.767     0.324     0.443    -0.106     0.156    -0.750
  18      -0.126    -0.275     0.402    -0.042     0.031     0.107
  19      -0.884     1.137    -0.253     0.011     0.008    -0.146
  20      -0.270     0.248     0.022    -0.069     0.031    -0.623
  21      -0.472     0.383     0.090     0.025     0.057    -1.118
  22      -0.857     1.419    -0.562     0.011     0.005    -0.148
  23      -0.727     0.992    -0.264    -0.075     0.047    -0.710
  24      -1.021     0.030     0.990    -0.292    -0.129     0.115
  25      -0.867     1.065    -0.199     0.024    -0.064    -0.097
  26      -0.376    -0.244     0.621     0.058    -0.022     0.083
  27      -0.787     1.403    -0.616     0.028    -0.004    -0.145
  28      -0.981     1.333    -0.353     0.021    -0.003     0.304
  29      -0.786     1.131    -0.345     0.024    -0.089    -0.097
  30      -0.803    -0.052     0.854    -0.025     0.053    -0.416
  31      -0.743     1.011    -0.268    -0.067     0.059    -0.699
  32      -0.220    -0.317     0.537    -0.227     0.047     0.050
  33      -0.935     1.439    -0.504     0.014    -0.001     0.315
  34      -1.034     1.397    -0.363     0.023     0.046     0.395
  35      -0.986     1.086    -0.099    -0.009     0.136    -0.144
  36      -0.201     0.192     0.009    -0.050     0.071    -0.508
  37      -0.819     0.381     0.438    -0.088     0.170    -0.690
  38      -0.776    -0.069     0.846    -0.020     0.118    -0.399
  39      -1.018     1.235    -0.217     0.039     0.046     0.277
  40      -0.945     0.790     0.156     0.022     0.087    -0.581
  41       0.016     0.002    -0.018     0.009    -0.003    -0.009
  42       0.013     0.038    -0.051     0.003    -0.013    -0.008
  43      -0.001    -0.043     0.043     0.001     0.001     0.012
  44      -0.004    -0.004     0.008    -0.000     0.000    -0.000
  45      -0.004    -0.004     0.008    -0.000    -0.000    -0.001
  46       0.033    -0.002    -0.031     0.021     0.014    -0.040
  47      -0.004    -0.004     0.008    -0.000     0.000     0.001
  48      -0.004    -0.005     0.008    -0.000     0.000     0.000
  49      -0.003    -0.005     0.008    -0.000     0.000    -0.001
  50       0.015     0.023    -0.038     0.004    -0.005    -0.017
  51       0.015     0.044    -0.059     0.009    -0.009    -0.010
  52      -0.004    -0.004     0.008    -0.000    -0.000    -0.000
  53      -0.004    -0.004     0.008    -0.000    -0.000    -0.001
  54       0.005     0.021    -0.025    -0.000    -0.010    -0.013
  55      -0.003    -0.005     0.008    -0.000     0.000     0.001
  56       0.011     0.019    -0.031     0.004     0.002    -0.011
```

At Xe1, atom 41 of the table, the tensor's principal values are 9.35, 11.08 and -20.44 V/Å². As 1 V/Å² is 10²⁰ V/m², Vzz = -2.044×10²¹ V/m², and η = |0.935 − (1.108)|/2.044 = 0.08. Its coupling is C_Q = eQVzz/h = 0.02418 × (-114) × (-2.044) = 5.634 MHz.

| Site | Atoms | Vzz (10²¹ V/m²) | η |
| --- | --- | --- | --- |
| N1 | 1 | -11.389 ± 0.301 | 0.01 ± <0.01 |
| N2 | 1 | -11.405 ± 0.306 | 0.00 ± <0.01 |
| N3 | 1 | -11.397 ± 0.298 | 0.00 ± <0.01 |
| N4 | 1 | -11.380 ± 0.302 | 0.01 ± <0.01 |
| N5 | 1 | -11.392 ± 0.298 | 0.00 ± <0.01 |
| N6 | 1 | -11.390 ± 0.303 | 0.00 ± <0.01 |
| N7 | 1 | -11.372 ± 0.297 | 0.01 ± <0.01 |
| N8 | 1 | -11.401 ± 0.300 | 0.00 ± <0.01 |
| V1 | 1 | +4.142 ± 0.202 | 0.37 ± 0.01 |
| V2 | 1 | -2.811 ± 0.022 | 0.60 ± 0.01 |
| V3 | 1 | +2.865 ± 0.392 | 0.46 ± 0.03 |
| V4 | 1 | +4.310 ± 0.186 | 0.33 ± 0.01 |
| V5 | 1 | +3.434 ± 0.039 | 0.66 ± 0.02 |
| V6 | 1 | +2.911 ± 0.399 | 0.44 ± 0.02 |
| V7 | 1 | -2.746 ± 0.056 | 0.65 ± 0.01 |
| V8 | 1 | +3.401 ± 0.015 | 0.73 ± 0.07 |
| Se1 | 1 | +49.730 ± 1.578 | 0.09 ± 0.02 |
| Se2 | 1 | -5.785 ± 0.336 | 0.89 ± 0.01 |
| Se3 | 1 | +41.103 ± 0.546 | 0.22 ± 0.01 |
| Se4 | 1 | +24.139 ± 0.761 | 0.30 ± 0.01 |
| Se5 | 1 | +12.940 ± 0.046 | 0.22 ± 0.11 |
| Se6 | 1 | +30.753 ± 0.034 | 0.33 ± 0.01 |
| Se7 | 1 | +45.302 ± 0.376 | 0.26 ± 0.01 |
| Se8 | 1 | -4.981 ± 0.140 | 0.78 ± 0.01 |
| Se9 | 1 | +40.209 ± 0.052 | 0.24 ± 0.01 |
| Se10 | 1 | +5.363 ± 0.527 | 0.94 ± 0.09 |
| Se11 | 1 | +30.636 ± 0.097 | 0.33 ± 0.02 |
| Se12 | 1 | +36.878 ± 0.129 | 0.24 ± 0.02 |
| Se13 | 1 | +39.998 ± 0.039 | 0.28 ± 0.01 |
| Se14 | 1 | +2.988 ± 0.396 | 0.22 ± 0.08 |
| Se15 | 1 | +45.455 ± 0.489 | 0.26 ± 0.01 |
| Se16 | 1 | -5.096 ± 0.122 | 0.85 ± 0.11 |
| Se17 | 1 | +36.740 ± 0.104 | 0.27 ± 0.01 |
| Se18 | 1 | +32.517 ± 0.422 | 0.27 ± 0.02 |
| Se19 | 1 | +41.287 ± 0.540 | 0.19 ± 0.01 |
| Se20 | 1 | +22.292 ± 0.312 | 0.29 ± 0.01 |
| Se21 | 1 | +50.406 ± 1.755 | 0.09 ± 0.02 |
| Se22 | 1 | +3.397 ± 0.163 | 0.18 ± 0.01 |
| Se23 | 1 | +32.721 ± 0.582 | 0.22 ± 0.03 |
| Se24 | 1 | +13.923 ± 0.080 | 0.27 ± 0.09 |
| Xe1 | 1 | -2.044 ± 0.012 | 0.08 ± 0.07 |
| Xe2 | 1 | -1.190 ± 0.043 | 0.55 ± 0.28 |
| Xe3 | 1 | -1.388 ± 0.001 | 0.53 ± 0.23 |
| Xe4 | 1 | -1.078 ± 0.192 | 0.64 ± 0.05 |
| Xe5 | 1 | +1.128 ± 0.188 | 0.86 ± 0.03 |
| Xe6 | 1 | -1.799 ± 0.128 | 0.32 ± 0.28 |
| Xe7 | 1 | -1.195 ± 0.216 | 0.91 ± 0.04 |
| Xe8 | 1 | -1.033 ± 0.066 | 0.66 ± 0.02 |
| Xe9 | 1 | +1.119 ± 0.134 | 0.86 ± 0.08 |
| Xe10 | 1 | -1.418 ± 0.266 | 0.39 ± 0.13 |
| Xe11 | 1 | -1.236 ± 0.052 | 0.72 ± 0.04 |
| Xe12 | 1 | -1.460 ± 0.177 | 0.39 ± 0.04 |
| Xe13 | 1 | -1.141 ± 0.268 | 0.04 ± 0.01 |
| Xe14 | 1 | -1.595 ± 0.082 | 0.50 ± 0.24 |
| Xe15 | 1 | -1.032 ± 0.231 | 0.77 ± 0.03 |
| Xe16 | 1 | -1.623 ± 0.323 | 0.15 ± 0.06 |

| Site | Nucleus | C_Q (MHz) | Lines with no applied or hyperfine field (MHz) |
| --- | --- | --- | --- |
| N1 | ¹⁴N | -5.63 ± 0.15 | 4.20, 4.24 |
| N2 | ¹⁴N | -5.64 ± 0.15 | 4.22, 4.23 |
| N3 | ¹⁴N | -5.63 ± 0.15 | 4.22, 4.23 |
| N4 | ¹⁴N | -5.62 ± 0.15 | 4.20, 4.23 |
| N5 | ¹⁴N | -5.63 ± 0.15 | 4.22, 4.23 |
| N6 | ¹⁴N | -5.63 ± 0.15 | 4.22, 4.23 |
| N7 | ¹⁴N | -5.62 ± 0.15 | 4.20, 4.23 |
| N8 | ¹⁴N | -5.63 ± 0.15 | 4.22, 4.23 |
| V1 | ⁵¹V | -5.21 ± 0.25 | 0.52, 0.70, 1.10 |
| V2 | ⁵¹V | +3.53 ± 0.03 | 0.47, 0.46, 0.73 |
| V3 | ⁵¹V | -3.60 ± 0.49 | 0.40, 0.48, 0.76 |
| V4 | ⁵¹V | -5.42 ± 0.23 | 0.51, 0.74, 1.15 |
| V5 | ⁵¹V | -4.32 ± 0.05 | 0.61, 0.56, 0.88 |
| V6 | ⁵¹V | -3.66 ± 0.50 | 0.40, 0.49, 0.77 |
| V7 | ⁵¹V | +3.45 ± 0.07 | 0.48, 0.45, 0.71 |
| V8 | ⁵¹V | -4.28 ± 0.02 | 0.65, 0.56, 0.86 |
| Xe1 | ¹³¹Xe | +5.63 ± 0.03 | 2.82 |
| Xe2 | ¹³¹Xe | +3.28 ± 0.12 | 1.72 |
| Xe3 | ¹³¹Xe | +3.83 ± <0.01 | 2.00 |
| Xe4 | ¹³¹Xe | +2.97 ± 0.53 | 1.58 |
| Xe5 | ¹³¹Xe | -3.11 ± 0.52 | 1.74 |
| Xe6 | ¹³¹Xe | +4.96 ± 0.35 | 2.52 |
| Xe7 | ¹³¹Xe | +3.30 ± 0.60 | 1.86 |
| Xe8 | ¹³¹Xe | +2.85 ± 0.18 | 1.52 |
| Xe9 | ¹³¹Xe | -3.08 ± 0.37 | 1.72 |
| Xe10 | ¹³¹Xe | +3.91 ± 0.73 | 2.01 |
| Xe11 | ¹³¹Xe | +3.41 ± 0.14 | 1.84 |
| Xe12 | ¹³¹Xe | +4.02 ± 0.49 | 2.06 |
| Xe13 | ¹³¹Xe | +3.15 ± 0.74 | 1.57 |
| Xe14 | ¹³¹Xe | +4.40 ± 0.23 | 2.29 |
| Xe15 | ¹³¹Xe | +2.84 ± 0.64 | 1.56 |
| Xe16 | ¹³¹Xe | +4.47 ± 0.89 | 2.24 |

A contact field is the valence coupling A_tot and the core's A_1c together. The table's values are r²SCAN's, but for its last column. At V7 the field is (4.529 + (-5.404)) × 4.189 = -3.67 T. A negative field opposes the cell's net magnetic moment. Moments are those inside a sphere round each atom.

| Site | Moment (μB) | Valence part (T) | Core part (T) | Contact field (T) | Largest dipolar part (T) | Contact field in LAK (T) |
| --- | --- | --- | --- | --- | --- | --- |
| N1 | +0.000 | +0.00 | +0.00 | +0.00 ± <0.01 | +0.03 | +0.00 |
| N2 | +0.000 | +0.00 | +0.00 | +0.00 ± <0.01 | +0.03 | +0.00 |
| N3 | +0.000 | +0.00 | +0.00 | +0.00 ± <0.01 | +0.04 | +0.00 |
| N4 | +0.000 | +0.09 | +0.00 | +0.09 ± 0.03 | +0.04 | +0.12 |
| N5 | +0.000 | +0.00 | +0.00 | +0.00 ± <0.01 | +0.04 | +0.00 |
| N6 | +0.000 | +0.00 | +0.00 | +0.00 ± <0.01 | +0.03 | +0.00 |
| N7 | +0.000 | -0.01 | +0.00 | -0.01 ± <0.01 | +0.03 | -0.02 |
| N8 | +0.000 | +0.00 | +0.00 | +0.00 ± <0.01 | +0.04 | +0.00 |
| V1 | +1.134 | +17.87 | -19.07 | -1.20 ± 0.90 | -5.91 | -0.30 |
| V2 | +1.306 | +18.32 | -21.74 | -3.43 ± 1.17 | -3.11 | -2.26 |
| V3 | +1.096 | +17.33 | -18.40 | -1.07 ± 0.85 | -5.25 | -0.22 |
| V4 | +1.092 | +17.08 | -18.35 | -1.27 ± 0.83 | -5.46 | -0.45 |
| V5 | +1.344 | +18.69 | -22.37 | -3.68 ± 1.22 | -3.33 | -2.46 |
| V6 | +1.026 | +16.21 | -17.19 | -0.97 ± 0.63 | -4.53 | -0.34 |
| V7 | +1.360 | +18.97 | -22.64 | -3.67 ± 1.18 | -2.96 | -2.49 |
| V8 | +1.350 | +18.72 | -22.47 | -3.75 ± 1.07 | -3.12 | -2.68 |
| Se1 | -0.049 | -5.75 | +0.09 | -5.66 ± 1.49 | +4.78 | -7.16 |
| Se2 | -0.098 | -4.27 | +0.21 | -4.07 ± 2.53 | -1.37 | -6.60 |
| Se3 | -0.067 | +2.50 | +0.19 | +2.69 ± 0.89 | +4.49 | +1.80 |
| Se4 | -0.082 | -7.87 | +0.15 | -7.72 ± 2.87 | +3.08 | -10.59 |
| Se5 | -0.082 | -1.04 | +0.19 | -0.85 ± 1.09 | +5.16 | -1.93 |
| Se6 | -0.065 | -0.75 | +0.16 | -0.59 ± 0.87 | +5.78 | -1.46 |
| Se7 | -0.078 | -4.01 | +0.17 | -3.84 ± 1.31 | +5.50 | -5.15 |
| Se8 | -0.115 | -6.12 | +0.23 | -5.88 ± 2.83 | -4.41 | -8.71 |
| Se9 | -0.065 | +1.17 | +0.17 | +1.34 ± 0.70 | +4.16 | +0.65 |
| Se10 | -0.101 | -4.69 | +0.21 | -4.48 ± 3.12 | +2.16 | -7.60 |
| Se11 | -0.064 | -0.65 | +0.16 | -0.49 ± 0.73 | +5.72 | -1.23 |
| Se12 | -0.062 | -2.23 | +0.14 | -2.09 ± 1.05 | +5.46 | -3.15 |
| Se13 | -0.068 | +1.03 | +0.18 | +1.21 ± 0.64 | +4.36 | +0.56 |
| Se14 | -0.117 | -4.86 | +0.25 | -4.61 ± 2.88 | +4.00 | -7.49 |
| Se15 | -0.080 | -4.05 | +0.18 | -3.87 ± 1.28 | +5.54 | -5.15 |
| Se16 | -0.096 | -4.74 | +0.20 | -4.54 ± 2.94 | +1.99 | -7.48 |
| Se17 | -0.067 | -2.34 | +0.15 | -2.19 ± 1.08 | +5.80 | -3.27 |
| Se18 | -0.056 | -2.04 | +0.13 | -1.91 ± 1.13 | +5.99 | -3.04 |
| Se19 | -0.061 | +1.79 | +0.17 | +1.96 ± 1.91 | +4.21 | +0.05 |
| Se20 | -0.086 | -7.87 | +0.16 | -7.71 ± 2.88 | +2.65 | -10.59 |
| Se21 | -0.050 | -6.24 | +0.09 | -6.15 ± 1.59 | +4.67 | -7.74 |
| Se22 | -0.115 | -4.88 | +0.25 | -4.63 ± 3.16 | +3.93 | -7.79 |
| Se23 | -0.054 | -1.87 | +0.12 | -1.75 ± 1.08 | +5.44 | -2.83 |
| Se24 | -0.066 | -0.96 | +0.16 | -0.80 ± 1.35 | +4.46 | -2.15 |
| Xe1 | -0.002 | +0.07 | +0.00 | +0.07 ± 0.01 | -0.08 | +0.08 |
| Xe2 | -0.002 | -0.23 | -0.01 | -0.23 ± 0.08 | -0.18 | -0.32 |
| Xe3 | +0.000 | +0.50 | +0.00 | +0.50 ± 0.12 | +0.15 | +0.62 |
| Xe4 | +0.000 | +0.00 | +0.00 | +0.00 ± <0.01 | +0.03 | +0.01 |
| Xe5 | +0.000 | +0.00 | +0.00 | +0.00 ± <0.01 | +0.04 | +0.00 |
| Xe6 | -0.003 | -0.09 | -0.01 | -0.10 ± 0.13 | -0.19 | -0.23 |
| Xe7 | +0.000 | +0.00 | +0.00 | +0.00 ± <0.01 | +0.03 | +0.01 |
| Xe8 | +0.000 | -0.01 | +0.00 | -0.01 ± 0.01 | +0.04 | +0.00 |
| Xe9 | +0.000 | +0.00 | +0.00 | +0.00 ± 0.01 | +0.03 | -0.01 |
| Xe10 | -0.001 | -0.05 | +0.00 | -0.05 ± 0.05 | -0.12 | -0.10 |
| Xe11 | -0.003 | -0.26 | -0.01 | -0.27 ± 0.10 | -0.22 | -0.36 |
| Xe12 | +0.000 | +0.01 | +0.00 | +0.01 ± 0.01 | +0.03 | +0.00 |
| Xe13 | +0.000 | -0.01 | +0.00 | -0.01 ± <0.01 | +0.03 | +0.00 |
| Xe14 | -0.001 | -0.01 | +0.00 | -0.01 ± 0.03 | -0.10 | -0.04 |
| Xe15 | +0.000 | +0.00 | +0.00 | +0.00 ± <0.01 | +0.03 | +0.00 |
| Xe16 | -0.001 | +0.04 | +0.00 | +0.03 ± 0.02 | -0.10 | +0.02 |

### V2Se9, a competing phase

Within 0.02 Å its space group is C2/c, and its cell of 22 atoms has these vectors in Å, which fix x, y and z: a₁ = (-0.7187, 0.0000, 8.0966); a₂ = (5.2592, -6.2678, -0.0411); a₃ = (5.2592, 6.2678, -0.0411). Each atom's number in VASP's tables for this cell (a supercell has its own), its site and its fractional coordinates are:

```
  1 V1    0.58329 0.13526 0.60124
  2 V1    0.91671 0.39876 0.86474
  3 V1    0.41671 0.86474 0.39876
  4 V1    0.08329 0.60124 0.13526
  5 Se1   0.03880 0.28841 0.59218
  6 Se1   0.46120 0.40782 0.71159
  7 Se2   0.11211 0.91166 0.29200
  8 Se2   0.38789 0.70800 0.08834
  9 Se2   0.88789 0.08834 0.70800
 10 Se2   0.61211 0.29200 0.91166
 11 Se3   0.05633 0.67844 0.84921
 12 Se3   0.44367 0.15079 0.32156
 13 Se3   0.94367 0.32156 0.15079
 14 Se3   0.55633 0.84921 0.67844
 15 Se4   0.82312 0.67756 0.99411
 16 Se4   0.67688 0.00589 0.32244
 17 Se4   0.17688 0.32244 0.00589
 18 Se4   0.32312 0.99411 0.67756
 19 Se1   0.53880 0.59218 0.28841
 20 Se1   0.96120 0.71159 0.40782
 21 Se5   0.75000 0.41253 0.58747
 22 Se5   0.25000 0.58747 0.41253
```

| Site | Atoms in the cell | Neighbours (within 1.2 times either atom's nearest, as they are or scaled by covalent radii, with no atom but hydrogen between; a cation among anions lists only those) |
| --- | --- | --- |
| V1 | 4 | 8 Se at 2.51–2.65 Å |
| Se1 | 4 | 2 Se at 2.35–2.62 Å; 1 V at 2.54 Å |
| Se2 | 4 | 1 Se at 2.35 Å; 2 V at 2.63–2.65 Å |
| Se3 | 4 | 1 Se at 2.30 Å; 2 V at 2.52–2.53 Å |
| Se4 | 4 | 1 Se at 2.30 Å; 2 V at 2.51–2.53 Å |
| Se5 | 2 | 2 V at 2.59 Å; 2 Se at 2.62 Å |

The main run is in r²SCAN, on a 3×3×3 mesh of k-points. Its settings, its last cycles and its gradients are:

```
ENCUT = 600
LASPH = True
EDIFF = 4.4e-06
ISMEAR = 0
SIGMA = 0.03
METAGGA = R2SCAN
LEFG = True

       N       E                     dE             d eps       ncg     rms          rms(c)
DAV:  12    -0.332118941607E+03    0.11398E-04   -0.67774E-05  2608   0.647E-02    0.211E-02
DAV:  13    -0.332118936628E+03    0.49796E-05   -0.44212E-05  2400   0.618E-02    0.564E-03
DAV:  14    -0.332118937142E+03   -0.51390E-06   -0.17426E-05  2080   0.370E-02
   1 F= -.33211894E+03 E0= -.33211894E+03  d E =-.295626E-32

Electric field gradients (V/A^2)
---------------------------------------------------------------------
 ion       V_xx      V_yy      V_zz      V_xy      V_xz      V_yz
---------------------------------------------------------------------
   1     -19.481     5.460    14.021     3.834   -19.173    14.568
   2     -19.481     5.460    14.021    -3.834   -19.173   -14.568
   3     -19.481     5.460    14.021     3.834   -19.173    14.568
   4     -19.481     5.460    14.021    -3.834   -19.173   -14.568
   5    -164.936   172.750    -7.814  -156.599    -6.404  -177.703
   6    -164.936   172.750    -7.814   156.599    -6.404   177.703
   7    -224.138   188.393    35.745   -26.638    27.611  -322.311
   8    -224.138   188.393    35.745    26.638    27.611   322.311
   9    -224.138   188.393    35.745   -26.638    27.611  -322.311
  10    -224.138   188.393    35.745    26.638    27.611   322.311
  11     -97.808  -140.365   238.173    55.405  -216.641  -109.533
  12     -97.808  -140.365   238.173   -55.405  -216.641   109.533
  13     -97.808  -140.365   238.173    55.405  -216.641  -109.533
  14     -97.808  -140.365   238.173   -55.405  -216.641   109.533
  15    -173.684     6.595   167.089   100.634  -173.328  -262.990
  16    -173.684     6.595   167.089  -100.634  -173.328   262.990
  17    -173.684     6.595   167.089   100.634  -173.328  -262.990
  18    -173.684     6.595   167.089  -100.634  -173.328   262.990
  19    -164.936   172.750    -7.814   156.599    -6.404   177.703
  20    -164.936   172.750    -7.814  -156.599    -6.404  -177.703
  21    -155.148  -262.907   418.055     0.000  -272.790    -0.000
  22    -155.148  -262.907   418.055     0.000  -272.790     0.000
```

For an error bar it is repeated in LAK, on a 3×3×3 mesh of k-points. Its settings, its last cycles and its gradients are:

```
ENCUT = 600
LASPH = True
EDIFF = 4.4e-06
ISMEAR = 0
SIGMA = 0.03
METAGGA = LAK
LEFG = True

       N       E                     dE             d eps       ncg     rms          rms(c)
DAV:  11     0.249274890211E+03   -0.43195E-05   -0.96574E-05  2080   0.750E-02    0.704E-03
DAV:  12     0.249274884538E+03   -0.56733E-05   -0.40883E-05  2272   0.356E-02    0.422E-03
DAV:  13     0.249274883103E+03   -0.14352E-05   -0.11988E-05  1840   0.396E-02
   1 F= 0.24927488E+03 E0= 0.24927488E+03  d E =-.251722E-63

Electric field gradients (V/A^2)
---------------------------------------------------------------------
 ion       V_xx      V_yy      V_zz      V_xy      V_xz      V_yz
---------------------------------------------------------------------
   1     -19.221     5.268    13.952     4.092   -19.011    14.463
   2     -19.221     5.268    13.952    -4.092   -19.011   -14.463
   3     -19.221     5.268    13.952     4.092   -19.011    14.463
   4     -19.221     5.268    13.952    -4.092   -19.011   -14.463
   5    -160.016   178.121   -18.105  -162.253   -12.991  -179.214
   6    -160.016   178.121   -18.105   162.253   -12.991   179.214
   7    -229.786   190.853    38.933   -26.708    26.476  -327.134
   8    -229.786   190.853    38.933    26.708    26.476   327.134
   9    -229.786   190.853    38.933   -26.708    26.476  -327.134
  10    -229.786   190.853    38.933    26.708    26.476   327.134
  11     -97.600  -139.374   236.974    51.569  -218.750  -106.785
  12     -97.600  -139.374   236.974   -51.569  -218.750   106.785
  13     -97.600  -139.374   236.974    51.569  -218.750  -106.785
  14     -97.600  -139.374   236.974   -51.569  -218.750   106.785
  15    -175.120    12.936   162.184    98.765  -173.723  -262.614
  16    -175.120    12.936   162.184   -98.765  -173.723   262.614
  17    -175.120    12.936   162.184    98.765  -173.723  -262.614
  18    -175.120    12.936   162.184   -98.765  -173.723   262.614
  19    -160.016   178.121   -18.105   162.253   -12.991   179.214
  20    -160.016   178.121   -18.105  -162.253   -12.991  -179.214
  21    -162.257  -274.480   436.737    -0.000  -285.298    -0.000
  22    -162.257  -274.480   436.737    -0.000  -285.298     0.000
```

At V1, atom 1 of the table, the tensor's principal values are 1.92, 28.95 and -30.87 V/Å². As 1 V/Å² is 10²⁰ V/m², Vzz = -3.087×10²¹ V/m², and η = |0.192 − (2.895)|/3.087 = 0.88. Its coupling is C_Q = eQVzz/h = 0.02418 × (-52) × (-3.087) = 3.881 MHz.

| Site | Atoms | Vzz (10²¹ V/m²) | η |
| --- | --- | --- | --- |
| V1 | 4 | -3.087 ± 0.019 | 0.88 ± 0.01 |
| Se1 | 4 | +31.816 ± 0.436 | 0.59 ± 0.01 |
| Se2 | 4 | +44.545 ± 0.732 | 0.03 ± <0.01 |
| Se3 | 4 | +37.363 ± 0.109 | 0.09 ± 0.01 |
| Se4 | 4 | +42.785 ± 0.184 | 0.16 ± 0.02 |
| Se5 | 2 | +52.712 ± 2.375 | 0.00 ± <0.01 |

| Site | Nucleus | C_Q (MHz) | Lines with no applied or hyperfine field (MHz) |
| --- | --- | --- | --- |
| V1 | ⁵¹V | +3.88 ± 0.02 | 0.67, 0.51, 0.76 |

### Xe, a competing phase

Within 0.02 Å its space group is Fm-3m, and its cell of 1 atom has these vectors in Å, which fix x, y and z: a₁ = (0.0000, 3.0654, 3.0654); a₂ = (3.0654, 0.0000, 3.0654); a₃ = (3.0654, 3.0654, 0.0000). Each atom's number in VASP's tables for this cell (a supercell has its own), its site and its fractional coordinates are:

```
  1 Xe1   0.50000 0.50000 0.50000
```

| Site | Atoms in the cell | Neighbours (within 1.2 times either atom's nearest, as they are or scaled by covalent radii, with no atom but hydrogen between; a cation among anions lists only those) |
| --- | --- | --- |
| Xe1 | 1 | 12 Xe at 4.34 Å |

The main run is in r²SCAN, on a 7×7×7 mesh of k-points. Its settings, its last cycles and its gradients are:

```
ENCUT = 600
LASPH = True
EDIFF = 2e-07
ISMEAR = 0
SIGMA = 0.03
METAGGA = R2SCAN
LEFG = True

       N       E                     dE             d eps       ncg     rms          rms(c)
DAV:   4    -0.238501704698E+02   -0.28590E-05   -0.45844E-05  1040   0.239E-02    0.213E-02
DAV:   5    -0.238501741108E+02   -0.36410E-05   -0.26557E-06   880   0.962E-03    0.441E-03
DAV:   6    -0.238501739600E+02    0.15081E-06   -0.19114E-08  1072   0.802E-04
   1 F= -.23850174E+02 E0= -.23850174E+02  d E =-.112062E-10

Electric field gradients (V/A^2)
---------------------------------------------------------------------
 ion       V_xx      V_yy      V_zz      V_xy      V_xz      V_yz
---------------------------------------------------------------------
   1       0.000     0.000    -0.000    -0.000    -0.000    -0.000
```

For an error bar it is repeated in LAK, on a 7×7×7 mesh of k-points. Its settings, its last cycles and its gradients are:

```
ENCUT = 600
LASPH = True
EDIFF = 2e-07
ISMEAR = 0
SIGMA = 0.03
METAGGA = LAK
LEFG = True

       N       E                     dE             d eps       ncg     rms          rms(c)
DAV:   6     0.361127428497E+02    0.21568E-05   -0.53217E-07  1072   0.517E-03    0.475E-04
DAV:   7     0.361127434285E+02    0.57881E-06   -0.15607E-08   992   0.853E-04    0.102E-04
DAV:   8     0.361127433687E+02   -0.59840E-07   -0.20385E-08   880   0.725E-04
   1 F= 0.36112743E+02 E0= 0.36112743E+02  d E =-.194385E-18

Electric field gradients (V/A^2)
---------------------------------------------------------------------
 ion       V_xx      V_yy      V_zz      V_xy      V_xz      V_yz
---------------------------------------------------------------------
   1       0.000     0.000    -0.000    -0.000    -0.000    -0.000
```

Every gradient is under 0.005×10²¹ V/m², which is the numerical noise.

| Site | Atoms | Vzz (10²¹ V/m²) | η |
| --- | --- | --- | --- |
| Xe1 | 1 | +0.000 ± <0.001 | none |

### VN, a competing phase

Within 0.02 Å its space group is P-6m2, and its cell of 2 atoms has these vectors in Å, which fix x, y and z: a₁ = (0.0000, 0.0000, 2.6305); a₂ = (2.7228, 0.0000, 0.0000); a₃ = (-1.3614, 2.3580, 0.0000). Each atom's number in VASP's tables for this cell (a supercell has its own), its site and its fractional coordinates are:

```
  1 N1    0.00000 0.00000 0.00000
  2 V1    0.50000 0.33333 0.66667
```

| Site | Atoms in the cell | Neighbours (within 1.2 times either atom's nearest, as they are or scaled by covalent radii, with no atom but hydrogen between; a cation among anions lists only those) |
| --- | --- | --- |
| N1 | 1 | 6 V at 2.05 Å |
| V1 | 1 | 6 N at 2.05 Å |

The main run is in r²SCAN, on a 16×17×17 mesh of k-points. Its settings, its last cycles and its gradients are:

```
ENCUT = 600
LASPH = True
EDIFF = 4e-07
ISMEAR = 0
SIGMA = 0.1
METAGGA = R2SCAN
LEFG = True

       N       E                     dE             d eps       ncg     rms          rms(c)
DAV:  11    -0.280126414012E+02    0.60095E-05   -0.21151E-05 15000   0.153E-01    0.121E-02
DAV:  12    -0.280126407772E+02    0.62398E-06   -0.18617E-06 12680   0.522E-02    0.221E-03
DAV:  13    -0.280126406740E+02    0.10326E-06   -0.14726E-07  5816   0.122E-02
   1 F= -.28012641E+02 E0= -.28012103E+02  d E =-.107545E-02

Electric field gradients (V/A^2)
---------------------------------------------------------------------
 ion       V_xx      V_yy      V_zz      V_xy      V_xz      V_yz
---------------------------------------------------------------------
   1       0.814     0.798    -1.611     0.001     0.000    -0.000
   2       3.876     3.887    -7.763    -0.005    -0.000    -0.000
```

For an error bar it is repeated in LAK, on a 16×17×17 mesh of k-points. Its settings, its last cycles and its gradients are:

```
ENCUT = 600
LASPH = True
EDIFF = 4e-07
ISMEAR = 0
SIGMA = 0.1
METAGGA = LAK
LEFG = True

       N       E                     dE             d eps       ncg     rms          rms(c)
DAV:  10    -0.137817264012E+02   -0.20047E-05   -0.14834E-06 11696   0.509E-02    0.204E-03
DAV:  11    -0.137817256755E+02    0.72574E-06   -0.27789E-07  6840   0.984E-03    0.705E-04
DAV:  12    -0.137817258321E+02   -0.15657E-06   -0.76444E-08  6024   0.925E-03
   1 F= -.13781726E+02 E0= -.13781278E+02  d E =-.895474E-03

Electric field gradients (V/A^2)
---------------------------------------------------------------------
 ion       V_xx      V_yy      V_zz      V_xy      V_xz      V_yz
---------------------------------------------------------------------
   1       0.631     0.617    -1.249     0.001    -0.000     0.000
   2       3.977     3.994    -7.971    -0.005    -0.000     0.000
```

At V1, atom 2 of the table, the tensor's principal values are 3.87, 3.89 and -7.76 V/Å². As 1 V/Å² is 10²⁰ V/m², Vzz = -0.776×10²¹ V/m², and η = |0.387 − (0.389)|/0.776 = 0.00. Its coupling is C_Q = eQVzz/h = 0.02418 × (-52) × (-0.776) = 0.976 MHz.

| Site | Atoms | Vzz (10²¹ V/m²) | η |
| --- | --- | --- | --- |
| N1 | 1 | -0.161 ± 0.036 | 0.01 ± <0.01 |
| V1 | 1 | -0.776 ± 0.021 | 0.00 ± <0.01 |

| Site | Nucleus | C_Q (MHz) | Lines with no applied or hyperfine field (MHz) |
| --- | --- | --- | --- |
| N1 | ¹⁴N | -0.080 ± 0.018 | 0.060, 0.060 |
| V1 | ⁵¹V | +0.976 ± 0.026 | 0.070, 0.139, 0.209 |

### N2, a competing phase

Within 0.02 Å its space group is Pa-3, and its cell of 8 atoms has these vectors in Å, which fix x, y and z: a₁ = (5.4786, 0.0000, 0.0000); a₂ = (0.0000, 5.4786, 0.0000); a₃ = (0.0000, 0.0000, 5.4786). Each atom's number in VASP's tables for this cell (a supercell has its own), its site and its fractional coordinates are:

```
  1 N1    0.05779 0.05779 0.05779
  2 N1    0.44221 0.94221 0.55779
  3 N1    0.55779 0.44221 0.94221
  4 N1    0.94221 0.55779 0.44221
  5 N1    0.94221 0.94221 0.94221
  6 N1    0.55779 0.05779 0.44221
  7 N1    0.44221 0.55779 0.05779
  8 N1    0.05779 0.44221 0.55779
```

| Site | Atoms in the cell | Neighbours (within 1.2 times either atom's nearest, as they are or scaled by covalent radii, with no atom but hydrogen between; a cation among anions lists only those) |
| --- | --- | --- |
| N1 | 8 | 1 N at 1.10 Å |

The main run is in r²SCAN, on a 4×4×4 mesh of k-points. Its settings, its last cycles and its gradients are:

```
ENCUT = 600
LASPH = True
EDIFF = 1.6e-06
ISMEAR = 0
SIGMA = 0.03
METAGGA = R2SCAN
LEFG = True

       N       E                     dE             d eps       ncg     rms          rms(c)
DAV:   5    -0.736827517987E+02   -0.20863E-04   -0.29571E-05   840   0.458E-02    0.587E-03
DAV:   6    -0.736827569835E+02   -0.51848E-05   -0.47170E-06   748   0.234E-02    0.273E-03
DAV:   7    -0.736827572177E+02   -0.23417E-06   -0.22921E-07   324   0.788E-03
   1 F= -.73682757E+02 E0= -.73682757E+02  d E =-.108878E-10

Electric field gradients (V/A^2)
---------------------------------------------------------------------
 ion       V_xx      V_yy      V_zz      V_xy      V_xz      V_yz
---------------------------------------------------------------------
   1      -0.000    -0.000    -0.000   -56.910   -56.910   -56.910
   2      -0.000    -0.000    -0.000   -56.910    56.910    56.910
   3       0.000    -0.000    -0.000    56.910    56.910   -56.910
   4      -0.000    -0.000     0.000    56.910   -56.910    56.910
   5       0.000    -0.000    -0.000   -56.910   -56.910   -56.910
   6       0.000    -0.000    -0.000   -56.910    56.910    56.910
   7       0.000    -0.000     0.000    56.910    56.910   -56.910
   8       0.000    -0.000    -0.000    56.910   -56.910    56.910
```

For an error bar it is repeated in LAK, on a 4×4×4 mesh of k-points. Its settings, its last cycles and its gradients are:

```
ENCUT = 600
LASPH = True
EDIFF = 1.6e-06
ISMEAR = 0
SIGMA = 0.03
METAGGA = LAK
LEFG = True

       N       E                     dE             d eps       ncg     rms          rms(c)
DAV:   5    -0.672370577445E+02   -0.77302E-04   -0.66982E-04   756   0.253E-01    0.106E-02
DAV:   6    -0.672370561466E+02    0.15979E-05   -0.23430E-05   912   0.494E-02    0.670E-03
DAV:   7    -0.672370559984E+02    0.14821E-06   -0.36041E-06   632   0.187E-02
   1 F= -.67237056E+02 E0= -.67237056E+02  d E =-.365348E-11

Electric field gradients (V/A^2)
---------------------------------------------------------------------
 ion       V_xx      V_yy      V_zz      V_xy      V_xz      V_yz
---------------------------------------------------------------------
   1       0.000    -0.000    -0.000   -55.363   -55.363   -55.363
   2       0.000    -0.000    -0.000   -55.363    55.363    55.363
   3       0.000    -0.000    -0.000    55.363    55.363   -55.363
   4      -0.000    -0.000     0.000    55.363   -55.363    55.363
   5       0.000    -0.000    -0.000   -55.363   -55.363   -55.363
   6       0.000    -0.000    -0.000   -55.363    55.363    55.363
   7       0.000    -0.000     0.000    55.363    55.363   -55.363
   8       0.000    -0.000    -0.000    55.363   -55.363    55.363
```

At N1, atom 1 of the table, the tensor's principal values are 56.91, 56.91 and -113.82 V/Å². As 1 V/Å² is 10²⁰ V/m², Vzz = -11.382×10²¹ V/m², and η = |5.691 − (5.691)|/11.382 = 0.00. Its coupling is C_Q = eQVzz/h = 0.02418 × (20.44) × (-11.382) = -5.625 MHz.

| Site | Atoms | Vzz (10²¹ V/m²) | η |
| --- | --- | --- | --- |
| N1 | 8 | -11.382 ± 0.309 | 0.00 ± <0.01 |

| Site | Nucleus | C_Q (MHz) | Lines with no applied or hyperfine field (MHz) |
| --- | --- | --- | --- |
| N1 | ¹⁴N | -5.63 ± 0.15 | 4.22, 4.22 |

### Pictures

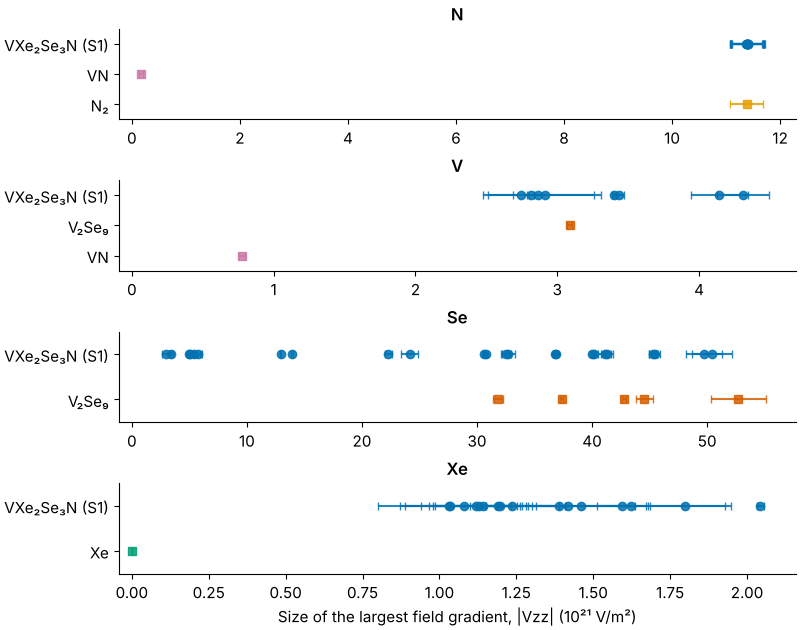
The size of the largest principal field gradient, |Vzz|, at each site of VXe2Se3N (S1), as circles, and of its competing phases, as squares, in VASP's r²SCAN. A bar is the change to LAK. Each element has its own scale.

### Wall times

Each is the whole time from the start to the converged result. Like runs can differ several times over from one machine to another.

```
VASP, r²SCAN, field gradients and hyperfine couplings, VXe2Se3N (S1), 56 atoms, 600 eV, 6×4×2 k-points: 128.6 min on 60 virtual CPU cores (AMD EPYC)
VASP, LAK, field gradients and hyperfine couplings, VXe2Se3N (S1), 56 atoms, 600 eV, 6×4×2 k-points: 112.8 min on 60 virtual CPU cores (AMD EPYC)
VASP, r²SCAN, field gradients and hyperfine couplings with parallel spins, VXe2Se3N (S1), 56 atoms, 600 eV, 6×4×2 k-points: 182.6 min on 60 virtual CPU cores (AMD EPYC)
VASP, LAK, field gradients and hyperfine couplings with parallel spins, VXe2Se3N (S1), 56 atoms, 600 eV, 6×4×2 k-points: 228.4 min on 60 virtual CPU cores (Intel(R) Xeon(R) Processor)
VASP, r²SCAN, field gradients, V2Se9, 22 atoms, 600 eV, 3×3×3 k-points: 5.4 min on 16 virtual CPU cores (Intel(R) Xeon(R) Processor @ 2.80GHz)
VASP, LAK, field gradients, V2Se9, 22 atoms, 600 eV, 3×3×3 k-points: 5.2 min on 16 virtual CPU cores (AMD EPYC)
VASP, r²SCAN, field gradients, Xe, 1 atoms, 600 eV, 7×7×7 k-points: 0.27 min on 16 virtual CPU cores (Intel(R) Xeon(R) Processor)
VASP, LAK, field gradients, Xe, 1 atoms, 600 eV, 7×7×7 k-points: 0.28 min on 16 virtual CPU cores (AMD EPYC)
VASP, r²SCAN, field gradients, VN, 2 atoms, 600 eV, 16×17×17 k-points: 0.52 min on 16 virtual CPU cores (AMD EPYC)
VASP, LAK, field gradients, VN, 2 atoms, 600 eV, 16×17×17 k-points: 0.62 min on 16 virtual CPU cores (Intel(R) Xeon(R) Processor @ 2.80GHz)
VASP, r²SCAN, field gradients, N2, 8 atoms, 600 eV, 4×4×4 k-points: 0.33 min on 16 virtual CPU cores (AMD EPYC)
VASP, LAK, field gradients, N2, 8 atoms, 600 eV, 4×4×4 k-points: 0.52 min on 16 virtual CPU cores (AMD EPYC)
```

Further known sources of error: the PAW files or their frozen cores.

## Surface energies, cleavage and equilibrium shape of VXe₂Se₃N, polymorph S1

### Set-up

The slabs are cut from polymorph S1, as DFT relaxed it. Some spins start up and the others down, as in the lowest order that fits the crystal's cell. No other order or filling of the orbitals was tried in the slabs. U is 1.5 eV on V, as calculated for this crystal. The crystal's cell and atoms were relaxed without U, and are kept. Miller indices refer to the conventional P1 cell with a = 6.908, b = 11.347 and c = 23.977 Å, α = 98.0°, β = 96.1° and γ = 100.8°.

A face's energy γ is what it costs to make a unit of its area, found from a slab with two faces: γ = (E_slab − N e_crystal)/2A, where the slab has N atoms and A is the area of one side. It sets which faces a crystal shows, where it cleaves, and how much small particles or thin films pay for their surface.

The many faces and cuts are ranked first in PET-OMat, an open machine-learned potential trained on PBE and PBE+U, with the D3 dispersion correction added. The faces tried are the lattice's densest planes and those whose planes of atoms lie furthest apart. Each is cut between every two planes of atoms, through a plane whose atoms can be shared between the two sides, and along the path that breaks the weakest bonds, which needn't be flat. Every slab has the crystal's own composition. The lowest cuts are relaxed with their middle held, first in their own symmetry and then after a random shake of 0.1 Å.

### The ranking in PET-OMat

| Face | Spacing of lattice planes (Å) | Widest empty space between planes of atoms (Å) | Faces of its kind, with their opposites |
| --- | --- | --- | --- |
| (001) | 23.52 | 2.85 | 2 |
| (010) | 10.99 | 0.59 | 2 |
| (0 1 −1) | 10.65 | 1.22 | 2 |
| (011) | 9.39 | 0.93 | 2 |
| (0 1 −2) | 8.78 | 0.68 | 2 |
| (012) | 7.45 | 0.69 | 2 |
| (0 1 −3) | 6.94 | 0.54 | 2 |
| (100) | 6.72 | 0.43 | 2 |
| (1 0 −1) | 6.71 | 0.40 | 2 |
| (1 −1 0) | 6.35 | 0.40 | 2 |
| (1 2 −1) | 3.96 | 0.78 | 2 |

For the cuts that were relaxed the program returned the following, with energies in J/m². Each relaxation has at most 90 steps, and a shake is kept only if it gains over 0.02 J/m² and 4%. A result is rejected if an atom moves over 3 Å, atoms come too close, the slab swells by 2.4 Å or its surface energy falls below −0.03 J/m², which may also drop a real reconstruction. Broken bonds are counted for one surface cell, whose area is given. A bond's cutoff is put in the widest gap among that pair's distances in the crystal, between 1.15 and 1.4 times the shortest, which gives 1.40 Å for N–N, 2.98 Å for Se–Se and 3.13 Å for V–Se.

| Face | Atoms | Area (Å²) | Like sides | Broken bonds | Largest move (Å) | As cut | Relaxed | Shaken |
| --- | --- | --- | --- | --- | --- | --- | --- | --- |
| (001) | 56 | 77.0 | no | none | 0.38 | 0.046 | −0.030 (cut to 15 steps, as more were rejected) | rejected |
| (012) | 112 | 243.2 | no | 4 Se–Se | 1.00 | 0.135 | −0.013 | −0.013 |
| (0 1 −1) | 56 | 170.0 | no | 4 Se–Se | 1.01 | 0.162 | −0.011 | −0.012 |
| (0 1 −1) | 112 | 340.1 | no | 8 Se–Se | 1.07 | 0.162 | −0.009 | −0.013 |
| (0 1 −3) | 112 | 260.9 | no | 4 Se–Se | 1.06 | 0.130 | −0.009 | −0.009 |
| (0 1 −2) | 112 | 206.3 | no | 4 Se–Se | 1.05 | 0.146 | −0.003 | −0.003 |
| (0 1 −1) | 56 | 170.0 | no | 4 Se–Se | 1.02 | 0.160 | −0.001 | −0.001 |
| (001) | 56 | 77.0 | no | none | 0.50 | 0.041 | 0.023 (cut to 15 steps, as more were rejected) | rejected |
| (001) | 112 | 154.0 | no | none | 0.63 | 0.044 | 0.029 (cut to 15 steps, as more were rejected) | rejected |
| (010) | 56 | 164.7 | no | 4 Se–Se | 1.03 | 0.171 | 0.039 | 0.039 |
| (0 1 −3) | 112 | 260.9 | no | 4 V–Se, 6 Se–Se | 1.05 | 0.328 | 0.046 (cut to 40 steps, as more were rejected) | rejected |
| (012) | 112 | 243.2 | no | 2 Se–Se, 8 V–Se | 2.53 | 0.387 | 0.048 (cut to 40 steps, as more were rejected) | rejected |
| (0 1 −2) | 112 | 206.3 | no | 4 Se–Se | 0.61 | 0.141 | 0.052 (cut to 15 steps, as more were rejected) | rejected |
| (0 1 −2) | 112 | 206.3 | no | 4 Se–Se | 0.62 | 0.142 | 0.057 (cut to 15 steps, as more were rejected) | rejected |
| (011) | 56 | 192.9 | no | 4 V–Se | 1.19 | 0.223 | 0.059 | 0.059 |
| (0 1 −1) | 56 | 170.0 | no | 4 Se–Se | 0.69 | 0.158 | 0.064 (cut to 15 steps, as more were rejected) | rejected |
| (012) | 112 | 243.2 | no | 8 V–Se, 2 Se–Se | 2.83 | 0.387 | 0.064 (cut to 40 steps, as more were rejected) | rejected |
| (011) | 56 | 192.9 | no | 4 V–Se | 1.11 | 0.229 | 0.066 | 0.066 |
| (010) | 56 | 164.7 | no | 4 Se–Se | 0.96 | 0.166 | 0.067 | 0.067 |
| (010) | 56 | 164.7 | no | 4 Se–Se | 0.98 | 0.170 | 0.071 | 0.071 |
| (0 1 −3) | 112 | 260.9 | no | 7 V–Se, 5 Se–Se | 2.24 | 0.387 | 0.072 (cut to 40 steps, as more were rejected) | rejected |
| (011) | 56 | 192.9 | no | 4 Se–Se | 1.00 | 0.153 | 0.087 | 0.087 |
| (011) | 56 | 192.9 | no | 4 Se–Se | 0.79 | 0.159 | 0.094 | 0.094 |
| (011) | 56 | 192.9 | no | 4 Se–Se | 0.74 | 0.154 | 0.096 | 0.096 |
| (0 1 −1) | 56 | 170.0 | no | 4 Se–Se | 0.96 | 0.167 | 0.098 | 0.098 |
| (011) | 112 | 385.7 | no | 12 V–Se, 2 Se–Se | 2.00 | 0.346 | 0.105 (cut to 40 steps, as more were rejected) | rejected |
| (010) | 56 | 164.7 | no | 4 V–Se | 1.22 | 0.250 | 0.130 | 0.130 |
| (010) | 112 | 329.4 | no | 8 V–Se | 1.22 | 0.250 | 0.133 | 0.133 |
| (100) | 112 | 269.4 | no | 12 V–Se | 2.15 | 0.463 | 0.153 | 0.151 |
| (100) | 112 | 269.4 | no | 12 V–Se | 2.15 | 0.464 | 0.154 | 0.153 |
| (1 2 −1) | 168 | 457.9 | no | 18 V–Se, 6 Se–Se | 1.94 | 0.468 | 0.165 (cut to 40 steps, as more were rejected) | rejected |
| (1 2 −1) | 168 | 457.9 | no | 18 V–Se, 5 Se–Se | 1.87 | 0.469 | 0.181 (cut to 40 steps, as more were rejected) | rejected |
| (1 0 −1) | 112 | 269.9 | no | 12 V–Se | 1.75 | 0.462 | 0.184 | 0.184 |
| (1 0 −1) | 112 | 269.9 | no | 2 Se–Se, 12 V–Se | 1.72 | 0.436 | 0.202 | 0.202 |
| (1 0 −1) | 112 | 269.9 | no | 12 V–Se | 2.20 | 0.466 | 0.205 | 0.204 |
| (1 −1 0) | 112 | 285.3 | no | 2 Se–Se, 12 V–Se | 1.95 | 0.453 | 0.210 | 0.210 |
| (100) | 112 | 269.4 | no | 12 V–Se | 1.77 | 0.467 | 0.214 | 0.214 |
| (1 −1 0) | 112 | 285.3 | no | 14 V–Se | 2.08 | 0.508 | 0.224 | 0.223 |
| (100) | 112 | 269.4 | no | 2 Se–Se, 12 V–Se | 1.65 | 0.441 | 0.226 | 0.225 |
| (1 −1 0) | 112 | 285.3 | no | 2 Se–Se, 12 V–Se | 1.94 | 0.452 | 0.246 | 0.246 |
| (1 −1 0) | 112 | 285.3 | no | 14 V–Se | 1.03 | 0.509 | 0.407 (cut to 15 steps, as more were rejected) | rejected |
| (001) | 56 | 77.0 | no | none |  | 0.044 | rejected | rejected |

A face's best cut is its lowest, though a tie within 5% goes to one with like sides, and then to the one with fewest atoms. The whole ranking took 8 minutes on a machine with 16 CPU cores.

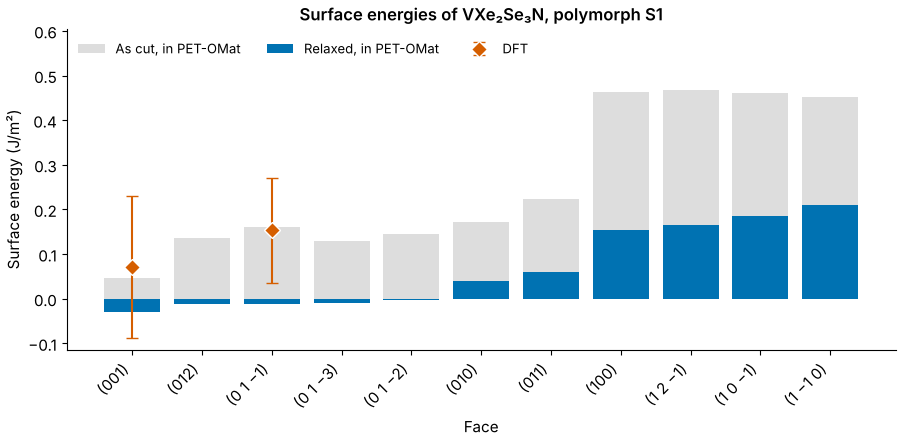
The energy of each face's best cut, before and after relaxing in PET-OMat, and in DFT for the faces that were run there, with their numerical errors where those are larger than the markers.

### Slabs in DFT

The faces (001) and (0 1 −1) are calculated in r²SCAN+rVV10+U, in VASP with a 600 eV cutoff. As it is calculated here the crystal is a metal, so its levels are smeared by a Gaussian of 0.1 eV, and the energies used are energy(sigma->0). Each run starts from PET-OMat's slab. After each DFT point, the next geometry is the least of PET-OMat's energy with its slope corrected to DFT's forces, within 0.2 Å.

#### The (001) face

The slab has 56 atoms in 1 repeat of the crystal, and as cut is 20.9 Å thick between its outermost atoms, with 14.6 Å of vacuum. Its surface cell is 6.908 by 11.347 Å at 100.8°, with an area of 76.99 Å², and its k-mesh is 5×3×1. The cut breaks no bond of the crystal's first shells. For speed the projectors are applied in real space, here and in the crystal's run. Its two sides differ, so a dipole correction is applied, and the energy is the mean of the two. The 26 atoms nearest the middle are held.

The crystal itself is calculated first, in a cell with the same surface vectors and a 5×3×2 mesh, so that errors of the mesh cancel. VASP printed:

```
  FREE ENERGIE OF THE ION-ELECTRON SYSTEM (eV)
  ---------------------------------------------------
  free  energy   TOTEN  =      -922.48400469 eV

  energy  without entropy=     -922.42899013  energy(sigma->0) =     -922.45649741

 POSITION                                       TOTAL-FORCE (eV/Angst)
 -----------------------------------------------------------------------------------
     -0.36001      9.08879     11.31199         0.002594      0.004027      0.004519
     -2.33856     -0.68030     18.44210         0.001426      0.010843     -0.014282
     -1.81877      0.03234     17.78886        -0.001773     -0.014715      0.015565
     -0.68018      8.24167     10.69145         0.003223     -0.003424      0.011345
      1.67565      0.06748     14.73389        -0.010201     -0.019385     -0.011816
     -1.81091     -2.11534     21.48145         0.001171     -0.007786      0.003761
     -2.39232     -2.93356     21.92592         0.001501      0.004435     -0.011372
      1.04044     -0.70093     14.27462         0.008199      0.013439      0.018047
      1.16919     10.44949      3.08660         0.071474     -0.040331      0.185633
      1.40683      1.74843      5.95233         0.092921     -0.001131      0.071095
     -2.29956     10.43926      3.07712         0.118777      0.017306      0.239225
     -0.56307      7.97056      6.06457         0.219441      0.023858     -0.183725
      4.54287      5.51740      3.17461         0.131505      0.115001     -0.026694
      2.98721      7.98173      6.06028        -0.424563     -0.032429     -0.198141
      1.37353      5.53354      3.19837        -0.049607      0.022637     -0.013505
      5.13895      1.75598      5.96453        -0.148313     -0.081295      0.057170
     -0.24262      3.62332      6.66187         0.036537      0.135735     -0.015581
      1.21139      7.99465      4.15577         0.028827      0.066003     -0.166071
      2.87882      9.32385      1.53388         0.016197      0.086187     -0.242366
     -0.52278      5.55161      5.01517         0.123587     -0.181856      0.019173
     -0.15909      1.04241      7.70736         0.007579      0.040240      0.109317
     -0.50997      6.26367      1.56853        -0.005999     -0.081576     -0.133654
      3.22230      3.29157      6.92509         0.015335      0.001911      0.024056
      4.63008      7.98478      4.10391         0.121491     -0.076650     -0.022535
     -0.55801      9.34221      1.54282         0.018886      0.044173     -0.211322
      1.56237     -0.71512      5.01470        -0.032877      0.003786      0.073165
      3.29246      1.00313      7.57282        -0.012884      0.042687      0.120431
      1.58496      0.49630      1.58911         0.010333     -0.059730     -0.264209
      1.21456      9.07308      7.57440        -0.027319     -0.070790      0.300659
     -0.14752      1.73554      4.00094        -0.084769      0.082456      0.013264
     -0.44102      3.98116      2.22988        -0.018253      0.013400     -0.068405
      5.06755     -0.70684      5.02199        -0.113133      0.044942      0.049885
      1.19605      6.77612      7.51729         0.011188      0.098747      0.274808
      5.02388      0.50599      1.59593        -0.045648     -0.119052     -0.267663
     -2.23594      9.09516      7.63951        -0.025096     -0.077709      0.230637
      3.29305      1.72690      4.11892        -0.111882      0.191971      0.004412
      3.01578      3.66878      2.45366        -0.062219     -0.114879     -0.061994
      2.94027      5.53431      5.14293         0.097449     -0.090189      0.009479
     -2.25195      6.76655      7.57936         0.047025      0.134637      0.230797
      2.93881      6.23094      1.42308        -0.025348     -0.115412     -0.164118
      1.76154     -0.49586     22.09753         0.000311      0.000047      0.003938
      5.23282     -0.65850     11.02525        -0.001426      0.000604      0.003295
     -1.25634      6.41985     21.39847         0.003092     -0.001153     -0.006350
      1.99510      4.21484     14.99929         0.001392      0.000334      0.002265
     -1.61056      1.91355     14.27107        -0.002294     -0.001649      0.004399
     -1.37411      3.96082     10.45330         0.001963     -0.004922     -0.004798
     -1.47048      4.21888     17.76151         0.001083     -0.000529     -0.000252
      4.41487     -2.43320     14.86704         0.002571      0.000953      0.003974
      1.74907      1.70589     18.33988        -0.001802     -0.002067     -0.004894
      1.94190      1.83218     11.35228         0.002878      0.000834     -0.002099
      2.06391      4.03844     21.76763        -0.000021     -0.004106     -0.001252
      0.96181     -2.43910     17.72994         0.000689      0.000930     -0.000706
     -1.30265      6.41045     14.00082        -0.000247      0.001458      0.006036
      2.30460      6.25622     11.29070         0.004015      0.000873      0.008051
      2.15533      6.53746     18.53613        -0.001851     -0.000253     -0.003092
     -1.52958      1.78450     21.30533         0.002866     -0.001435      0.002493
 -----------------------------------------------------------------------------------
    total drift:                               -0.056729      0.024722     -0.074386
```

Its 56 atoms have −922.4565 eV, or −16.47244 eV each, and its largest force is 0.470 eV/Å. Those leftover forces are taken off the slab's, and the work that they do is added back to its energy, so that only the face moves the atoms.

The slab's point 1:

```
       N       E                     dE             d eps       ncg     rms          rms(c)
DAV:   1    -0.922329013290E+03   -0.92233E+03   -0.97020E+00 13665   0.196E+01    0.724E+00
DAV:   2    -0.921907364601E+03    0.42165E+00   -0.27148E+00 15555   0.145E+01    0.640E+00
DAV:   3    -0.921695226796E+03    0.21214E+00   -0.45409E-01 16140   0.738E+00    0.285E+00
DAV:   4    -0.921721797588E+03   -0.26571E-01   -0.10884E-01 15765   0.160E+00    0.241E+00
DAV:   5    -0.921756761034E+03   -0.34963E-01   -0.15170E-01 16035   0.232E+00    0.124E+00
DAV:   6    -0.921768476171E+03   -0.11715E-01   -0.71641E-02 15930   0.144E+00    0.864E-01
DAV:   7    -0.921770369708E+03   -0.18935E-02   -0.16819E-02 16515   0.839E-01    0.511E-01
DAV:   8    -0.921768925579E+03    0.14441E-02   -0.17913E-02 15810   0.718E-01    0.275E-01
DAV:   9    -0.921767640487E+03    0.12851E-02   -0.83547E-03 15810   0.403E-01    0.198E-01
DAV:  10    -0.921765903283E+03    0.17372E-02   -0.21395E-03 16530   0.295E-01    0.124E-01
DAV:  11    -0.921764631390E+03    0.12719E-02   -0.16252E-03 16635   0.217E-01    0.906E-02
DAV:  12    -0.921763821074E+03    0.81032E-03   -0.11161E-03 15975   0.178E-01    0.606E-02
DAV:  13    -0.921763359357E+03    0.46172E-03   -0.83575E-04 15990   0.152E-01    0.428E-02
DAV:  14    -0.921763203868E+03    0.15549E-03   -0.68898E-04 15255   0.111E-01    0.371E-02
DAV:  15    -0.921763286278E+03   -0.82409E-04   -0.33840E-04 14580   0.109E-01    0.237E-02
DAV:  16    -0.921763509506E+03   -0.22323E-03   -0.50863E-04 13470   0.710E-02    0.186E-02
DAV:  17    -0.921763782481E+03   -0.27298E-03   -0.12580E-04 12300   0.539E-02    0.133E-02
DAV:  18    -0.921764038409E+03   -0.25593E-03   -0.88905E-05 10350   0.453E-02    0.101E-02
DAV:  19    -0.921764236709E+03   -0.19830E-03   -0.62332E-05  9375   0.408E-02    0.823E-03
DAV:  20    -0.921764490829E+03   -0.25412E-03   -0.55744E-05  8670   0.409E-02    0.651E-03
DAV:  21    -0.921764702297E+03   -0.21147E-03   -0.61325E-05  9585   0.385E-02    0.491E-03
DAV:  22    -0.921764802355E+03   -0.10006E-03   -0.46681E-05  7800   0.316E-02    0.413E-03
DAV:  23    -0.921764873547E+03   -0.71192E-04   -0.14034E-05  6240   0.325E-02    0.327E-03
DAV:  24    -0.921764954644E+03   -0.81097E-04   -0.18219E-05  6420   0.318E-02    0.225E-03
DAV:  25    -0.921764998886E+03   -0.44242E-04   -0.17039E-05  6390   0.322E-02    0.181E-03
DAV:  26    -0.921765027407E+03   -0.28521E-04   -0.10260E-05  6075   0.298E-02    0.158E-03
DAV:  27    -0.921765042126E+03   -0.14719E-04   -0.85180E-06  5880   0.262E-02
   1 F= -.92176504E+03 E0= -.92173847E+03  d E =-.531405E-01  mag=    -5.3470

  FREE ENERGIE OF THE ION-ELECTRON SYSTEM (eV)
  ---------------------------------------------------
  free  energy   TOTEN  =      -921.76504213 eV

  energy  without entropy=     -921.71190165  energy(sigma->0) =     -921.73847189

 dipolmoment           0.000000      0.000000     -0.007474 electrons x Angstroem

 POSITION                                       TOTAL-FORCE (eV/Angst)
 -----------------------------------------------------------------------------------
     -0.88876     10.50077      7.60345         0.274367      1.538446      0.880014
      1.42520      0.30634      8.14726        -0.212984     -1.581853     -0.908254
      5.06961      0.06382     11.19506        -0.706886     -1.085341      0.647643
      2.39938     10.38169     11.70048         0.687632      1.097711     -0.657409
      2.96234      9.02942     14.76064        -0.002004     -0.003847      0.002966
      2.38093      8.21120     15.20510         0.004103      0.010725     -0.009894
      3.97757      4.45797     27.41038        -0.640071      1.300863      1.998251
      3.70934      5.05472     28.31243         0.596929     -1.311063     -1.972627
      2.05574      6.54465     19.87691         0.117749      0.031589      0.245162
      5.52449      6.55488     19.88639         0.067085     -0.065230      0.187580
      1.98976      1.62279     19.97440         0.111754      0.103442     -0.010365
      5.72882      1.63893     19.99816        -0.036340      0.030850     -0.015552
      3.63009      9.01647     22.74733         0.118352     -0.038354      0.130797
      0.45614      9.01795     22.76713        -0.157543     -0.101235      0.116907
      0.45074      4.09559     22.86907        -0.561092     -0.056210     -0.280775
      3.76633      4.08795     22.87355         0.410653      0.001853     -0.280213
      0.38570      2.33633     18.22287        -0.021367     -0.135791     -0.172653
      0.32572      5.42924     18.33368         0.004851      0.073374     -0.242651
      3.79729      5.44760     18.34261         0.035619      0.036238     -0.231981
      3.84533      2.36906     18.36832         0.007941     -0.078046     -0.122001
      3.80510      7.74645     18.38890         0.008558     -0.056267     -0.262464
      0.33562      7.75614     18.39572        -0.034194     -0.123631     -0.236757
      3.91428      0.08655     19.02967        -0.023898     -0.022745     -0.067601
     -1.67248     10.91893     19.25345        -0.034014     -0.087968     -0.062512
      2.07262      8.98568     20.80073        -0.073005      0.091962      0.011594
      2.07697      4.09017     20.90370         0.129682     -0.036026     -0.026325
     -1.39521      8.97705     20.91871        -0.079625      0.188638      0.003476
      5.56668      4.10004     20.95556        -0.003207      0.019500     -0.067707
      3.78251      6.53503     21.81449        -0.077670      0.044332      0.066632
      3.83251      1.65700     21.81496         0.121814     -0.089634      0.105956
      0.37928      6.54331     21.82178        -0.050783      0.091466      0.060224
      0.38716      1.63970     21.94272         0.073664      0.039746      0.028406
      1.98289     10.88727     23.46719         0.022829      0.126110     -0.107689
     -1.46017     10.58649     23.68741        -0.001864     -0.109956      0.063540
      5.54567      2.93929     24.35535         0.025511     -0.256876      0.252237
     -1.39330      8.30380     24.39978         0.001594      0.055272      0.065630
      5.56478      5.21371     24.31242        -0.039594      0.235415      0.407432
      2.10638      2.87986     24.38636         0.031984     -0.005526      0.263176
      2.11003      5.20737     24.48364         0.012338     -0.040701      0.122311
      2.07385      8.27803     24.49972        -0.032248      0.088659      0.023949
      5.53955      6.53009      7.31856        -0.006175     -0.040854     -0.023476
      5.31503      1.88084      7.50433        -0.088871      0.023016     -0.004044
      2.12340      8.59230      8.21963         0.048379      0.069054      0.013674
      2.01457      4.29163      8.23715        -0.019380     -0.012042      0.003752
     -1.22972      8.71043     11.09009         0.018312     -0.009324     -0.007884
      5.44497      4.22567     11.07920        -0.010698     -0.001355     -0.029078
      1.71839      1.68180     11.55104         0.013939      0.033114      0.051781
      2.14346      6.50967     11.86919        -0.018082      0.002592     -0.019167
      5.37882      1.78450     14.58451         0.002903      0.001170      0.008819
      5.65206      6.41985     14.67766        -0.000939     -0.002686      0.014660
      2.06391      4.03844     15.04681        -0.002339     -0.026364      0.002713
     -0.37362     10.64890     15.37671        -0.002219      0.005178     -0.001644
      0.85370     11.02754     27.20216         0.008661      0.030476      0.001819
      0.36494      6.61921     27.73304         0.053267     -0.017058      0.047597
     -0.08256      2.24332     28.20404        -0.039305      0.065008     -0.002038
      4.19139      9.13857     28.39038        -0.034076     -0.039817     -0.005938
 -----------------------------------------------------------------------------------
    total drift:                                0.040152     -0.073587      0.161689
```

The slab's point 2:

```
       N       E                     dE             d eps       ncg     rms          rms(c)
DAV:   1    -0.898931562703E+03   -0.89893E+03   -0.28740E+03 12690   0.256E+02    0.128E+01
DAV:   2    -0.921445182572E+03   -0.22514E+02   -0.21841E+02 15660   0.594E+01    0.112E+01
DAV:   3    -0.921914374218E+03   -0.46919E+00   -0.11691E+01 16395   0.221E+01    0.727E+00
DAV:   4    -0.921930163229E+03   -0.15789E-01   -0.10324E+00 16590   0.427E+00    0.601E+00
DAV:   5    -0.921744467758E+03    0.18570E+00   -0.75219E-01 15645   0.448E+00    0.244E+00
DAV:   6    -0.921751171172E+03   -0.67034E-02   -0.22025E-01 15930   0.289E+00    0.127E+00
DAV:   7    -0.921767347843E+03   -0.16177E-01   -0.27340E-02 16725   0.110E+00    0.798E-01
DAV:   8    -0.921771425102E+03   -0.40773E-02   -0.89373E-03 16200   0.654E-01    0.462E-01
DAV:   9    -0.921771629267E+03   -0.20416E-03   -0.40519E-03 16305   0.396E-01    0.243E-01
DAV:  10    -0.921771945501E+03   -0.31623E-03   -0.27776E-03 16230   0.287E-01    0.100E-01
DAV:  11    -0.921772204082E+03   -0.25858E-03   -0.85290E-04 16785   0.127E-01    0.698E-02
DAV:  12    -0.921772389060E+03   -0.18498E-03   -0.95295E-05  9645   0.706E-02    0.479E-02
DAV:  13    -0.921772534126E+03   -0.14507E-03   -0.11072E-04 10230   0.603E-02    0.373E-02
DAV:  14    -0.921772675430E+03   -0.14130E-03   -0.13456E-04 10560   0.562E-02    0.301E-02
DAV:  15    -0.921772807941E+03   -0.13251E-03   -0.76267E-05  9195   0.557E-02    0.234E-02
DAV:  16    -0.921772886821E+03   -0.78880E-04   -0.54899E-05  8325   0.473E-02    0.195E-02
DAV:  17    -0.921772963347E+03   -0.76526E-04   -0.86038E-05  9495   0.557E-02    0.145E-02
DAV:  18    -0.921772992371E+03   -0.29025E-04   -0.86931E-05  8805   0.397E-02    0.121E-02
DAV:  19    -0.921773009782E+03   -0.17411E-04   -0.21389E-05  6930   0.356E-02    0.123E-02
DAV:  20    -0.921773031963E+03   -0.22181E-04   -0.28358E-05  6825   0.422E-02    0.994E-03
DAV:  21    -0.921773052577E+03   -0.20614E-04   -0.30369E-05  7080   0.383E-02    0.687E-03
DAV:  22    -0.921773061851E+03   -0.92737E-05   -0.30580E-05  7620   0.374E-02
   1 F= -.92177306E+03 E0= -.92174610E+03  d E =-.539190E-01  mag=    -5.3448

  FREE ENERGIE OF THE ION-ELECTRON SYSTEM (eV)
  ---------------------------------------------------
  free  energy   TOTEN  =      -921.77306185 eV

  energy  without entropy=     -921.71914286  energy(sigma->0) =     -921.74610235

 dipolmoment           0.000000      0.000000     -0.021236 electrons x Angstroem
```

The slab's point 3:

```
       N       E                     dE             d eps       ncg     rms          rms(c)
DAV:   1    -0.891526740269E+03   -0.89153E+03   -0.33727E+03 13305   0.287E+02    0.168E+01
DAV:   2    -0.922399935914E+03   -0.30873E+02   -0.29309E+02 15630   0.688E+01    0.179E+01
DAV:   3    -0.921695703226E+03    0.70423E+00   -0.19412E+01 16380   0.317E+01    0.847E+00
DAV:   4    -0.921846556621E+03   -0.15085E+00   -0.18387E+00 16965   0.543E+00    0.692E+00
DAV:   5    -0.921698511404E+03    0.14805E+00   -0.85865E-01 15975   0.514E+00    0.291E+00
DAV:   6    -0.921699120682E+03   -0.60928E-03   -0.24851E-01 16635   0.323E+00    0.153E+00
DAV:   7    -0.921725119539E+03   -0.25999E-01   -0.39080E-02 16965   0.125E+00    0.845E-01
DAV:   8    -0.921733117888E+03   -0.79983E-02   -0.10336E-02 16275   0.670E-01    0.479E-01
DAV:   9    -0.921733570340E+03   -0.45245E-03   -0.36173E-03 16755   0.470E-01    0.288E-01
DAV:  10    -0.921733921919E+03   -0.35158E-03   -0.25176E-03 16140   0.356E-01    0.129E-01
DAV:  11    -0.921734242233E+03   -0.32031E-03   -0.11479E-03 16620   0.155E-01    0.877E-02
DAV:  12    -0.921734445839E+03   -0.20361E-03   -0.12550E-04 10545   0.837E-02    0.631E-02
DAV:  13    -0.921734631252E+03   -0.18541E-03   -0.16743E-04 11730   0.731E-02    0.470E-02
DAV:  14    -0.921734803486E+03   -0.17223E-03   -0.12838E-04 10380   0.588E-02    0.386E-02
DAV:  15    -0.921735013074E+03   -0.20959E-03   -0.18571E-04 11430   0.848E-02    0.289E-02
DAV:  16    -0.921735085534E+03   -0.72461E-04   -0.13607E-04 10200   0.515E-02    0.246E-02
DAV:  17    -0.921735185600E+03   -0.10007E-03   -0.13325E-04  9675   0.575E-02    0.242E-02
DAV:  18    -0.921735224342E+03   -0.38743E-04   -0.45486E-05  8190   0.426E-02    0.188E-02
DAV:  19    -0.921735270286E+03   -0.45944E-04   -0.44485E-05  7725   0.439E-02    0.139E-02
DAV:  20    -0.921735296532E+03   -0.26245E-04   -0.58096E-05  7800   0.439E-02    0.114E-02
DAV:  21    -0.921735312654E+03   -0.16122E-04   -0.39066E-05  7845   0.395E-02
   1 F= -.92173531E+03 E0= -.92170887E+03  d E =-.528915E-01  mag=    -5.3230

  FREE ENERGIE OF THE ION-ELECTRON SYSTEM (eV)
  ---------------------------------------------------
  free  energy   TOTEN  =      -921.73531265 eV

  energy  without entropy=     -921.68242119  energy(sigma->0) =     -921.70886692

 dipolmoment           0.000000      0.000000     -0.010536 electrons x Angstroem
```

The slab's point 4:

```
       N       E                     dE             d eps       ncg     rms          rms(c)
DAV:   1    -0.890742109210E+03   -0.89074E+03   -0.34628E+03 13515   0.291E+02    0.173E+01
DAV:   2    -0.922730987953E+03   -0.31989E+02   -0.30405E+02 15615   0.699E+01    0.186E+01
DAV:   3    -0.921765658767E+03    0.96533E+00   -0.19501E+01 16455   0.321E+01    0.865E+00
DAV:   4    -0.921917034262E+03   -0.15138E+00   -0.16595E+00 16890   0.506E+00    0.708E+00
DAV:   5    -0.921729236200E+03    0.18780E+00   -0.96145E-01 15900   0.558E+00    0.270E+00
DAV:   6    -0.921739047154E+03   -0.98110E-02   -0.29491E-01 16530   0.305E+00    0.152E+00
DAV:   7    -0.921766902376E+03   -0.27855E-01   -0.34580E-02 16860   0.129E+00    0.856E-01
DAV:   8    -0.921774233910E+03   -0.73315E-02   -0.99280E-03 16005   0.705E-01    0.478E-01
DAV:   9    -0.921774635425E+03   -0.40152E-03   -0.38920E-03 16650   0.488E-01    0.272E-01
DAV:  10    -0.921775086848E+03   -0.45142E-03   -0.24372E-03 16485   0.337E-01    0.119E-01
DAV:  11    -0.921775463313E+03   -0.37646E-03   -0.84640E-04 16725   0.138E-01    0.839E-02
DAV:  12    -0.921775709210E+03   -0.24590E-03   -0.99273E-05  9990   0.827E-02    0.589E-02
DAV:  13    -0.921775922352E+03   -0.21314E-03   -0.19242E-04 12060   0.722E-02    0.514E-02
DAV:  14    -0.921776162940E+03   -0.24059E-03   -0.16888E-04 11145   0.780E-02    0.398E-02
DAV:  15    -0.921776366251E+03   -0.20331E-03   -0.12187E-04 10935   0.702E-02    0.317E-02
DAV:  16    -0.921776552094E+03   -0.18584E-03   -0.21695E-04 11775   0.686E-02    0.263E-02
DAV:  17    -0.921776690434E+03   -0.13834E-03   -0.20071E-04 12045   0.809E-02    0.220E-02
DAV:  18    -0.921776710502E+03   -0.20068E-04   -0.72090E-05  9045   0.434E-02    0.170E-02
DAV:  19    -0.921776758539E+03   -0.48037E-04   -0.52820E-05  7305   0.491E-02    0.151E-02
DAV:  20    -0.921776787481E+03   -0.28942E-04   -0.85013E-05  9510   0.512E-02    0.115E-02
DAV:  21    -0.921776813674E+03   -0.26193E-04   -0.50869E-05  7920   0.388E-02    0.754E-03
DAV:  22    -0.921776827681E+03   -0.14007E-04   -0.24774E-05  7065   0.346E-02
   1 F= -.92177683E+03 E0= -.92174988E+03  d E =-.538915E-01  mag=    -5.3438

  FREE ENERGIE OF THE ION-ELECTRON SYSTEM (eV)
  ---------------------------------------------------
  free  energy   TOTEN  =      -921.77682768 eV

  energy  without entropy=     -921.72293613  energy(sigma->0) =     -921.74988191

 dipolmoment           0.000000      0.000000     -0.030958 electrons x Angstroem
```

The slab's point 5:

```
       N       E                     dE             d eps       ncg     rms          rms(c)
DAV:   1    -0.891315252706E+03   -0.89132E+03   -0.33756E+03 13620   0.284E+02    0.168E+01
DAV:   2    -0.922534669895E+03   -0.31219E+02   -0.29651E+02 15735   0.667E+01    0.179E+01
DAV:   3    -0.921734193209E+03    0.80048E+00   -0.18648E+01 16215   0.312E+01    0.848E+00
DAV:   4    -0.921873822182E+03   -0.13963E+00   -0.17946E+00 16845   0.529E+00    0.693E+00
DAV:   5    -0.921692116132E+03    0.18171E+00   -0.92559E-01 16020   0.516E+00    0.272E+00
DAV:   6    -0.921701172823E+03   -0.90567E-02   -0.27543E-01 16560   0.306E+00    0.149E+00
DAV:   7    -0.921725679178E+03   -0.24506E-01   -0.35258E-02 16830   0.129E+00    0.871E-01
DAV:   8    -0.921733505250E+03   -0.78261E-02   -0.10161E-02 15915   0.726E-01    0.509E-01
DAV:   9    -0.921733925469E+03   -0.42022E-03   -0.41786E-03 16650   0.495E-01    0.307E-01
DAV:  10    -0.921734238005E+03   -0.31254E-03   -0.26332E-03 16320   0.374E-01    0.136E-01
DAV:  11    -0.921734584632E+03   -0.34663E-03   -0.11304E-03 16665   0.166E-01    0.944E-02
DAV:  12    -0.921734807333E+03   -0.22270E-03   -0.10504E-04 10215   0.827E-02    0.690E-02
DAV:  13    -0.921735048234E+03   -0.24090E-03   -0.21691E-04 12765   0.811E-02    0.526E-02
DAV:  14    -0.921735221970E+03   -0.17374E-03   -0.17811E-04 11325   0.689E-02    0.424E-02
DAV:  15    -0.921735402033E+03   -0.18006E-03   -0.16247E-04 11670   0.863E-02    0.314E-02
DAV:  16    -0.921735492864E+03   -0.90831E-04   -0.15440E-04  9855   0.589E-02    0.256E-02
DAV:  17    -0.921735577249E+03   -0.84385E-04   -0.15233E-04 10200   0.658E-02    0.220E-02
DAV:  18    -0.921735599103E+03   -0.21855E-04   -0.56580E-05  8760   0.471E-02    0.166E-02
DAV:  19    -0.921735637812E+03   -0.38709E-04   -0.56198E-05  8205   0.405E-02    0.129E-02
DAV:  20    -0.921735658416E+03   -0.20603E-04   -0.32039E-05  6345   0.434E-02    0.107E-02
DAV:  21    -0.921735672376E+03   -0.13960E-04   -0.38597E-05  8085   0.385E-02
   1 F= -.92173567E+03 E0= -.92171074E+03  d E =-.498737E-01  mag=    -5.2611

  FREE ENERGIE OF THE ION-ELECTRON SYSTEM (eV)
  ---------------------------------------------------
  free  energy   TOTEN  =      -921.73567238 eV

  energy  without entropy=     -921.68579869  energy(sigma->0) =     -921.71073553

 dipolmoment           0.000000      0.000000     -0.032230 electrons x Angstroem
```

The slab's point 6:

```
       N       E                     dE             d eps       ncg     rms          rms(c)
DAV:   1    -0.890724379866E+03   -0.89072E+03   -0.34534E+03 13320   0.280E+02    0.171E+01
DAV:   2    -0.922565179833E+03   -0.31841E+02   -0.30168E+02 15675   0.709E+01    0.183E+01
DAV:   3    -0.921785371729E+03    0.77981E+00   -0.20063E+01 16275   0.319E+01    0.864E+00
DAV:   4    -0.921925511188E+03   -0.14014E+00   -0.16838E+00 16875   0.513E+00    0.710E+00
DAV:   5    -0.921732379983E+03    0.19313E+00   -0.93691E-01 15960   0.543E+00    0.285E+00
DAV:   6    -0.921730663638E+03    0.17163E-02   -0.26693E-01 16575   0.314E+00    0.155E+00
DAV:   7    -0.921757636340E+03   -0.26973E-01   -0.38299E-02 16875   0.132E+00    0.881E-01
DAV:   8    -0.921765095861E+03   -0.74595E-02   -0.96863E-03 15945   0.756E-01    0.538E-01
DAV:   9    -0.921765620478E+03   -0.52462E-03   -0.41646E-03 16650   0.504E-01    0.303E-01
DAV:  10    -0.921765907493E+03   -0.28702E-03   -0.27104E-03 16185   0.383E-01    0.134E-01
DAV:  11    -0.921766262655E+03   -0.35516E-03   -0.14780E-03 15945   0.169E-01    0.932E-02
DAV:  12    -0.921766451185E+03   -0.18853E-03   -0.11162E-04 10590   0.860E-02    0.682E-02
DAV:  13    -0.921766658847E+03   -0.20766E-03   -0.23410E-04 13290   0.751E-02    0.554E-02
DAV:  14    -0.921766824450E+03   -0.16560E-03   -0.11869E-04 10410   0.675E-02    0.463E-02
DAV:  15    -0.921766991187E+03   -0.16674E-03   -0.19176E-04 12165   0.876E-02    0.340E-02
DAV:  16    -0.921767097505E+03   -0.10632E-03   -0.20065E-04 10410   0.606E-02    0.310E-02
DAV:  17    -0.921767201665E+03   -0.10416E-03   -0.24887E-04 12300   0.945E-02    0.263E-02
DAV:  18    -0.921767235266E+03   -0.33601E-04   -0.12301E-04 10455   0.533E-02    0.180E-02
DAV:  19    -0.921767265653E+03   -0.30387E-04   -0.39285E-05  7125   0.425E-02    0.147E-02
DAV:  20    -0.921767291288E+03   -0.25635E-04   -0.65018E-05  7980   0.545E-02    0.121E-02
DAV:  21    -0.921767318907E+03   -0.27619E-04   -0.70895E-05  9315   0.425E-02    0.801E-03
DAV:  22    -0.921767331333E+03   -0.12426E-04   -0.36295E-05  8025   0.331E-02
   1 F= -.92176733E+03 E0= -.92174227E+03  d E =-.501165E-01  mag=    -5.2890

  FREE ENERGIE OF THE ION-ELECTRON SYSTEM (eV)
  ---------------------------------------------------
  free  energy   TOTEN  =      -921.76733133 eV

  energy  without entropy=     -921.71721483  energy(sigma->0) =     -921.74227308

 dipolmoment           0.000000      0.000000     -0.044506 electrons x Angstroem
```

The slab's point 7, which is its lowest:

```
       N       E                     dE             d eps       ncg     rms          rms(c)
DAV:   1    -0.890493803218E+03   -0.89049E+03   -0.34631E+03 13425   0.282E+02    0.169E+01
DAV:   2    -0.922430595255E+03   -0.31937E+02   -0.30412E+02 15660   0.661E+01    0.177E+01
DAV:   3    -0.921743432349E+03    0.68716E+00   -0.18830E+01 16230   0.310E+01    0.848E+00
DAV:   4    -0.921880110263E+03   -0.13668E+00   -0.18288E+00 16980   0.528E+00    0.695E+00
DAV:   5    -0.921699680665E+03    0.18043E+00   -0.94010E-01 16005   0.500E+00    0.282E+00
DAV:   6    -0.921703240359E+03   -0.35597E-02   -0.25558E-01 16620   0.314E+00    0.152E+00
DAV:   7    -0.921728243713E+03   -0.25003E-01   -0.37514E-02 16785   0.131E+00    0.886E-01
DAV:   8    -0.921736251445E+03   -0.80077E-02   -0.10565E-02 15975   0.724E-01    0.511E-01
DAV:   9    -0.921736692656E+03   -0.44121E-03   -0.41727E-03 16680   0.499E-01    0.303E-01
DAV:  10    -0.921737075531E+03   -0.38288E-03   -0.28606E-03 16095   0.384E-01    0.128E-01
DAV:  11    -0.921737430845E+03   -0.35531E-03   -0.12415E-03 16785   0.161E-01    0.919E-02
DAV:  12    -0.921737659472E+03   -0.22863E-03   -0.11714E-04 10320   0.843E-02    0.669E-02
DAV:  13    -0.921737876033E+03   -0.21656E-03   -0.23345E-04 13200   0.784E-02    0.516E-02
DAV:  14    -0.921738043475E+03   -0.16744E-03   -0.10787E-04  9855   0.644E-02    0.413E-02
DAV:  15    -0.921738241590E+03   -0.19811E-03   -0.17816E-04 11910   0.875E-02    0.284E-02
DAV:  16    -0.921738327496E+03   -0.85906E-04   -0.16346E-04 10125   0.531E-02    0.246E-02
DAV:  17    -0.921738418099E+03   -0.90603E-04   -0.12419E-04  9855   0.683E-02    0.201E-02
DAV:  18    -0.921738444323E+03   -0.26224E-04   -0.53495E-05  8565   0.409E-02    0.144E-02
DAV:  19    -0.921738473608E+03   -0.29285E-04   -0.29188E-05  7260   0.372E-02    0.116E-02
DAV:  20    -0.921738511699E+03   -0.38091E-04   -0.34329E-05  6555   0.436E-02    0.995E-03
DAV:  21    -0.921738522735E+03   -0.11035E-04   -0.38612E-05  7605   0.385E-02
   1 F= -.92173852E+03 E0= -.92171620E+03  d E =-.446533E-01  mag=    -5.1997

  FREE ENERGIE OF THE ION-ELECTRON SYSTEM (eV)
  ---------------------------------------------------
  free  energy   TOTEN  =      -921.73852273 eV

  energy  without entropy=     -921.69386943  energy(sigma->0) =     -921.71619608

 dipolmoment           0.000000      0.000000     -0.048565 electrons x Angstroem

 POSITION                                       TOTAL-FORCE (eV/Angst)
 -----------------------------------------------------------------------------------
     -1.20099     10.68781      7.60345         0.448868      0.244111      0.270014
      1.73646      0.06572      8.14726        -0.432742     -0.241622     -0.289846
      5.06961      0.13893     11.19506         0.295484      0.432995     -0.307837
      2.39938     10.47478     11.70048        -0.300778     -0.454251      0.281716
      2.96234      9.02942     14.76064        -0.004020     -0.006767     -0.000171
      2.38093      8.21120     15.20510         0.004546      0.009794     -0.013678
      3.97528      5.25797     27.73872         0.478703      1.808571     -0.611475
      3.70934      4.25472     28.05736        -0.530928     -1.824149      0.568570
      2.05574      6.54465     19.87691         0.120906      0.054652      0.289442
      5.52449      6.55488     19.88639         0.069793     -0.090235      0.215738
      1.98976      1.62279     19.97440         0.061815      0.059482      0.015619
      5.72882      1.63893     19.99816        -0.000921      0.057015      0.017461
      3.63270      9.01186     22.75319         0.131896     -0.026454      0.113983
      0.45444      9.01339     22.76903        -0.178008     -0.098321      0.094016
      0.51102      4.08153     22.86745        -1.167501     -0.013477     -0.152530
      3.71633      4.07573     22.86754         0.963697     -0.002074     -0.126840
      0.38570      2.33633     18.22287        -0.025722     -0.166331     -0.230373
      0.32572      5.42924     18.33368        -0.003058      0.057575     -0.247332
      3.79729      5.44760     18.34261         0.042250      0.045370     -0.229030
      3.84533      2.36906     18.36832         0.014929     -0.110267     -0.113435
      3.80510      7.74645     18.38890         0.009330     -0.057485     -0.268845
      0.33562      7.75614     18.39572        -0.032931     -0.113236     -0.236163
      3.91428      0.08655     19.02967        -0.018460      0.013341     -0.091402
     -1.67248     10.91893     19.25345        -0.040838     -0.043760     -0.105456
      2.07262      8.98568     20.80073        -0.076264      0.020969      0.060502
      2.07697      4.09017     20.90370         0.167861     -0.061803     -0.187848
     -1.39521      8.97705     20.91871        -0.079957      0.203288     -0.013801
      5.56668      4.10004     20.95556         0.012790      0.030217      0.090476
      3.78251      6.53503     21.81449        -0.129307      0.027604      0.044827
      3.83251      1.65700     21.81496         0.031572     -0.153131     -0.018448
      0.37928      6.54331     21.82178         0.015380      0.071057      0.034203
      0.38716      1.63970     21.94272         0.171938     -0.081349      0.031210
      1.97337     10.88948     23.43828         0.053022      0.179440     -0.079339
     -1.45753     10.56578     23.70619        -0.030784     -0.038227      0.012339
      5.54370      2.90219     24.29505         0.033827      0.068832      0.352459
     -1.38796      8.27129     24.36934        -0.033560      0.000969      0.134656
      5.58042      5.19283     24.30415        -0.075754     -0.073800      0.402099
      2.09631      2.83810     24.42344         0.094920      0.197353      0.125034
      2.12686      5.17508     24.52395        -0.085665     -0.056984      0.122718
      2.06471      8.22082     24.45461         0.030276      0.107878      0.049456
      5.50505      6.46903      7.00875         0.003901      0.007245      0.002335
      5.17238      1.89680      7.34421        -0.018340      0.007590     -0.003795
      2.24850      8.73062      8.17316        -0.002117      0.000102      0.008270
      1.89359      4.29339      8.19740         0.002676     -0.012322      0.005007
     -1.19596      8.71782     11.00829        -0.024493     -0.007817     -0.003867
      5.36255      4.21450     10.92941         0.003550      0.006872      0.003682
      1.68552      1.71364     11.59826         0.004183      0.026379      0.007225
      2.10418      6.53247     11.81966         0.006280     -0.006602     -0.000414
      5.37882      1.78450     14.58451        -0.000035      0.016012      0.005904
      5.65206      6.41985     14.67766        -0.004276     -0.009159     -0.018163
      2.06391      4.03844     15.04681         0.000989     -0.007767     -0.001032
     -0.37362     10.64890     15.37671        -0.001554      0.002514     -0.001419
      3.01598      0.07417     27.21843        -0.005365     -0.014718     -0.009261
      0.54243      6.71041     27.85358         0.002560     -0.004802      0.011200
     -0.15830      2.40293     28.14906         0.016893      0.003901     -0.001895
      4.15292      9.08973     28.15424         0.008542      0.015782     -0.006461
 -----------------------------------------------------------------------------------
    total drift:                                0.040633     -0.045797      0.087949

 magnetization (x)

# of ion       s       p       d       f       tot
--------------------------------------------------
    1        0.000   0.000   0.000   0.000   0.000
    2       -0.000  -0.000   0.000   0.000  -0.000
    3        0.000   0.000   0.000   0.000   0.000
    4        0.000   0.000   0.000   0.000   0.000
    5       -0.000  -0.001   0.000   0.000  -0.001
    6       -0.000  -0.000  -0.000   0.000  -0.000
    7        0.000   0.000   0.000   0.000   0.000
    8        0.000   0.001  -0.000   0.000   0.001
    9       -0.006  -0.009  -1.193   0.000  -1.208
   10        0.006   0.010   1.263  -0.000   1.278
   11       -0.009  -0.011  -1.470   0.000  -1.490
   12       -0.010  -0.012  -1.475   0.000  -1.496
   13       -0.009  -0.011  -1.363   0.000  -1.383
   14       -0.009  -0.010  -1.339   0.000  -1.358
   15       -0.007  -0.010  -1.192   0.000  -1.208
   16        0.006   0.010   1.263  -0.000   1.279
   17        0.001   0.066  -0.005   0.000   0.062
   18       -0.002   0.001  -0.001   0.000  -0.002
   19       -0.001  -0.002  -0.000   0.000  -0.003
   20        0.001   0.090  -0.003   0.000   0.088
   21        0.001  -0.008   0.000   0.000  -0.007
   22        0.001  -0.017   0.000   0.000  -0.017
   23        0.002   0.111  -0.003   0.000   0.110
   24        0.004   0.073  -0.004   0.000   0.073
   25        0.005   0.155  -0.006   0.000   0.154
   26        0.003   0.061  -0.002   0.000   0.062
   27       -0.000   0.036  -0.003   0.000   0.033
   28       -0.001   0.000  -0.000   0.000  -0.001
   29       -0.002   0.012  -0.000   0.000   0.010
   30       -0.001   0.010  -0.004   0.000   0.005
   31        0.004   0.079  -0.002   0.000   0.081
   32        0.005   0.154  -0.006   0.000   0.153
   33        0.003   0.079  -0.004   0.000   0.079
   34        0.002   0.112  -0.003   0.000   0.111
   35        0.001  -0.010   0.001   0.000  -0.009
   36        0.001   0.089  -0.003   0.000   0.088
   37       -0.001  -0.005  -0.000   0.000  -0.006
   38        0.001  -0.006   0.000   0.000  -0.005
   39       -0.001   0.002  -0.000   0.000   0.000
   40        0.001   0.139  -0.005   0.000   0.135
   41        0.000   0.000   0.000  -0.000   0.000
   42       -0.000  -0.000   0.000   0.000  -0.000
   43       -0.000  -0.000   0.000  -0.000  -0.000
   44        0.000  -0.000   0.000  -0.000   0.000
   45        0.000   0.000   0.000   0.000   0.000
   46        0.000   0.000   0.000   0.000   0.000
   47       -0.000  -0.000  -0.000  -0.000  -0.000
   48        0.000   0.000   0.000   0.000   0.000
   49        0.000   0.001   0.000   0.000   0.001
   50        0.000   0.001   0.000   0.000   0.001
   51       -0.000  -0.001  -0.000  -0.000  -0.002
   52        0.000   0.001   0.000   0.000   0.001
   53        0.001   0.004   0.000   0.000   0.005
   54       -0.000  -0.000  -0.000  -0.000  -0.000
   55       -0.000  -0.001  -0.000  -0.000  -0.001
   56        0.000   0.002   0.000   0.000   0.002
--------------------------------------------------
tot         -0.009   1.182  -5.560   0.001  -4.385
```

The whole job in r²SCAN+rVV10+U, with the crystal's run, took 303 minutes on a machine with 60 CPU cores. For each point the relaxation's driver returned the following. Its force is the largest on a free atom, after the crystal's are taken off.

| Point | Energy (eV) | Work added back (eV) | Largest force (eV/Å) | Surface energy (J/m²) | Expected further fall (J/m²) | Electronic cycles |
| --- | --- | --- | --- | --- | --- | --- |
| 1 | −921.7385 | −0.0017 | 2.464 | 0.0745 | 0.1296 | 27 |
| 2 | −921.7461 | 0.1031 | 1.226 | 0.0846 | 0.1784 | 22 |
| 3 | −921.7089 | −0.0585 | 0.777 | 0.0717 | 0.1677 | 21 |
| 4 | −921.7499 | 0.0953 | 1.306 | 0.0834 | 0.1902 | 22 |
| 5 | −921.7107 | −0.0538 | 1.980 | 0.0720 | 0.1624 | 21 |
| 6 | −921.7423 | 0.1049 | 1.186 | 0.0852 | 0.1921 | 22 |
| 7 | −921.7162 | −0.0566 | 1.981 | 0.0711 | 0.1586 | 21 |

At the lowest point, γ = (E_slab + W − N e_crystal)/2A = (−921.7162 + (−0.0566) − 56 × (−16.47244))/(2 × 76.99) = 0.00444 eV/Å², or 0.071 J/m². PET-OMat gave −0.030. The largest force on a held atom is 0.32 eV/Å. The relaxation was stopped before it finished, and a further step is expected to gain 0.159 J/m², so this is an upper bound.

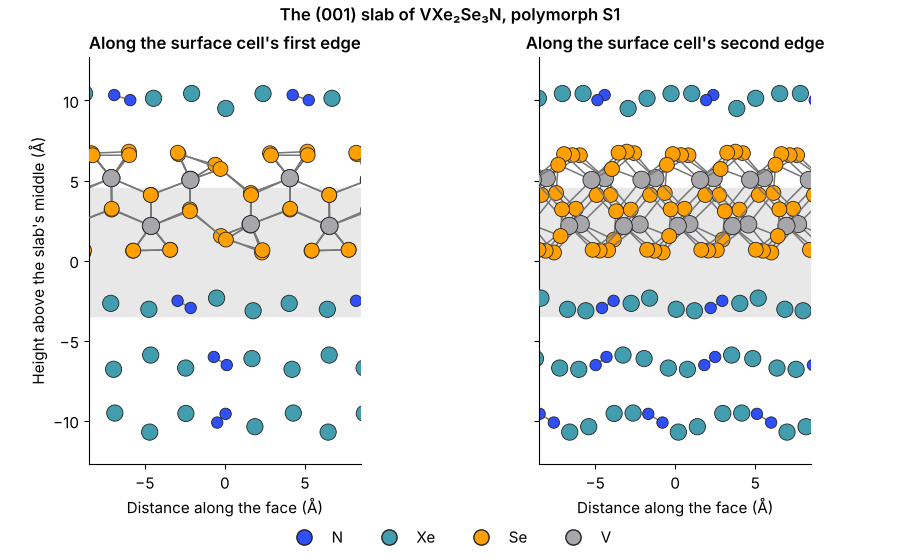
The (001) slab at its lowest point in DFT, seen edge on from two directions, with vacuum above and below. The grey band spans the atoms that were held where the crystal has them.

To test the mesh, the first point is run again on 7×4×1, with the crystal on 7×4×2. The crystal's energy and then the slab's:

```
  FREE ENERGIE OF THE ION-ELECTRON SYSTEM (eV)
  ---------------------------------------------------
  free  energy   TOTEN  =      -922.49084145 eV

  energy  without entropy=     -922.44299282  energy(sigma->0) =     -922.46691713

  FREE ENERGIE OF THE ION-ELECTRON SYSTEM (eV)
  ---------------------------------------------------
  free  energy   TOTEN  =      -921.77208808 eV

  energy  without entropy=     -921.72619502  energy(sigma->0) =     -921.74914155
```

With −0.0012 eV of work added back, they give 0.0746 J/m² against 0.0745, a change of +0.0001.

Once relaxed it has Xe and N outermost. The atom that moved most is N 7, by 0.99 Å. The atoms are numbered in the order of VASP's output. In the table x and y lie in the face and z is the height above the slab's middle, all in Å. The move is from the atom's place in the crystal, and a positive outward move is away from the middle. Neighbours are counted out to the bonds' cutoffs.

| Atom | x | y | z | Move | Outward | Neighbours in the crystal, as cut and relaxed |
| --- | --- | --- | --- | --- | --- | --- |
| N 1 | −1.201 | 10.688 | −10.113 | 0.271 | −0.050 | 1, 1, 1 |
| N 2 | 1.736 | 0.066 | −9.569 | 0.147 | −0.134 | 1, 1, 1 |
| N 3 | 5.070 | 0.139 | −6.521 | 0.167 | −0.127 | 1, 1, 1 |
| N 4 | 2.399 | 10.475 | −6.016 | 0.042 | +0.021 | 1, 1, 1 |
| N 5 | 2.962 | 9.029 | −2.955 | held |  | 1, 1, 1 |
| N 6 | 2.381 | 8.211 | −2.511 | held |  | 1, 1, 1 |
| N 7 | 3.975 | 5.258 | 10.023 | 0.991 | +0.247 | 1, 1, 1 |
| N 8 | 3.709 | 4.255 | 10.341 | 0.984 | −0.054 | 1, 1, 1 |
| V 9 | 2.056 | 6.545 | 2.161 | held |  | 8, 8, 8 |
| V 10 | 5.524 | 6.555 | 2.170 | held |  | 8, 8, 8 |
| V 11 | 1.990 | 1.623 | 2.258 | held |  | 7, 7, 7 |
| V 12 | 5.729 | 1.639 | 2.282 | held |  | 7, 7, 7 |
| V 13 | 3.633 | 9.012 | 5.037 | 0.015 | +0.001 | 7, 7, 7 |
| V 14 | 0.454 | 9.013 | 5.053 | 0.009 | +0.005 | 7, 7, 7 |
| V 15 | 0.511 | 4.082 | 5.151 | 0.077 | +0.007 | 8, 8, 8 |
| V 16 | 3.716 | 4.076 | 5.152 | 0.076 | +0.003 | 8, 8, 8 |
| Se 17 | 0.386 | 2.336 | 0.507 | held |  | 3, 3, 3 |
| Se 18 | 0.326 | 5.429 | 0.618 | held |  | 3, 3, 3 |
| Se 19 | 3.797 | 5.448 | 0.627 | held |  | 3, 3, 3 |
| Se 20 | 3.845 | 2.369 | 0.652 | held |  | 3, 3, 3 |
| Se 21 | 3.805 | 7.746 | 0.673 | held |  | 3, 3, 3 |
| Se 22 | 0.336 | 7.756 | 0.680 | held |  | 3, 3, 3 |
| Se 23 | 3.914 | 0.087 | 1.314 | held |  | 4, 4, 4 |
| Se 24 | −1.672 | 10.919 | 1.537 | held |  | 4, 4, 4 |
| Se 25 | 2.073 | 8.986 | 3.085 | held |  | 4, 4, 4 |
| Se 26 | 2.077 | 4.090 | 3.188 | held |  | 4, 4, 4 |
| Se 27 | −1.395 | 8.977 | 3.203 | held |  | 4, 4, 4 |
| Se 28 | 5.567 | 4.100 | 3.240 | held |  | 4, 4, 4 |
| Se 29 | 3.783 | 6.535 | 4.098 | held |  | 4, 4, 4 |
| Se 30 | 3.833 | 1.657 | 4.099 | held |  | 4, 4, 4 |
| Se 31 | 0.379 | 6.543 | 4.106 | held |  | 4, 4, 4 |
| Se 32 | 0.387 | 1.640 | 4.227 | held |  | 4, 4, 4 |
| Se 33 | 1.973 | 10.889 | 5.722 | 0.029 | −0.023 | 4, 4, 4 |
| Se 34 | −1.458 | 10.566 | 5.990 | 0.032 | −0.019 | 4, 4, 4 |
| Se 35 | 5.544 | 2.902 | 6.579 | 0.031 | −0.022 | 3, 3, 3 |
| Se 36 | −1.388 | 8.271 | 6.653 | 0.020 | −0.003 | 3, 3, 3 |
| Se 37 | 5.580 | 5.193 | 6.588 | 0.072 | −0.070 | 3, 3, 3 |
| Se 38 | 2.096 | 2.838 | 6.707 | 0.056 | +0.044 | 3, 3, 3 |
| Se 39 | 2.127 | 5.175 | 6.808 | 0.089 | +0.085 | 3, 3, 3 |
| Se 40 | 2.065 | 8.221 | 6.739 | 0.089 | −0.053 | 3, 3, 3 |
| Xe 41 | 5.505 | 6.469 | −10.707 | 0.295 | +0.271 | 0, 0, 0 |
| Xe 42 | 5.172 | 1.897 | −10.372 | 0.242 | +0.206 | 0, 0, 0 |
| Xe 43 | 2.248 | 8.731 | −9.543 | 0.045 | −0.027 | 0, 0, 0 |
| Xe 44 | 1.894 | 4.293 | −9.519 | 0.152 | +0.081 | 0, 0, 0 |
| Xe 45 | −1.196 | 8.718 | −6.708 | 0.026 | +0.001 | 0, 0, 0 |
| Xe 46 | 5.363 | 4.215 | −6.787 | 0.134 | +0.111 | 0, 0, 0 |
| Xe 47 | 1.686 | 1.714 | −6.118 | 0.067 | +0.021 | 0, 0, 0 |
| Xe 48 | 2.104 | 6.532 | −5.896 | 0.052 | −0.004 | 0, 0, 0 |
| Xe 49 | 5.379 | 1.784 | −3.132 | held |  | 0, 0, 0 |
| Xe 50 | 5.652 | 6.420 | −3.038 | held |  | 0, 0, 0 |
| Xe 51 | 2.064 | 4.038 | −2.669 | held |  | 0, 0, 0 |
| Xe 52 | −0.374 | 10.649 | −2.339 | held |  | 0, 0, 0 |
| Xe 53 | 3.016 | 0.074 | 9.502 | 0.050 | −0.035 | 0, 0, 0 |
| Xe 54 | 0.542 | 6.710 | 10.138 | 0.122 | +0.029 | 0, 0, 0 |
| Xe 55 | −0.158 | 2.403 | 10.433 | 0.115 | +0.059 | 0, 0, 0 |
| Xe 56 | 4.153 | 9.090 | 10.438 | 0.012 | +0.002 | 0, 0, 0 |

These are the cut slab's bonds that have an atom within 2 Å of the outermost ones, with the same pairs of atoms after relaxing.

| Bond | Count | Mean and range as cut (Å) | Relaxed (Å) |
| --- | --- | --- | --- |
| N–N | 2 | 1.098 (1.10) | 1.093 (1.09 to 1.10) |

The surface stress f is the face's pull on the crystal along it. VASP printed these stresses for the slab's lowest point and then for the crystal, where a negative one is tension. x and y are those of the coordinates above, in which the surface cell's edges are (6.908, 0.000) and (−2.135, 11.145) Å.

```
  Direction    XX          YY          ZZ          XY          YZ          ZX
  in kB       1.48513     0.95889     2.89483     0.28666     0.29166    -0.65251

  Direction    XX          YY          ZZ          XY          YZ          ZX
  in kB       1.92959    -0.23799     4.56439    -0.05411     1.21359    -0.27273
```

With the slab's cell of 2728.0 Å³, and the 1810.9 Å³ that its atoms fill in the crystal, f = −0.01 (σ_slab V_slab − σ_crystal V_crystal)/2A in N/m. So f_xx = −0.01 × (1.485 × 2728.0 − (1.930) × 1810.9)/(2 × 76.99) = −0.04 N/m, and likewise f_yy = −0.20 and f_xy = −0.06. Its principal values are −0.22 and −0.02 N/m. A positive value means that the face would shrink, and each is the mean of the slab's two sides.

At point 6, one step from the lowest, the slab's stress was:

```
  Direction    XX          YY          ZZ          XY          YZ          ZX
  in kB       1.56837    -0.39547     2.70686     0.14944     1.16136     0.04011
```

That step changes a principal value by at most 0.15 N/m.

At the starting geometry the slab's stress on the usual mesh, and then the slab's and the crystal's on the finer mesh, were:

```
  Direction    XX          YY          ZZ          XY          YZ          ZX
  in kB       1.15102    -1.49390     1.49434    -0.28381    -0.32378     0.13632

  Direction    XX          YY          ZZ          XY          YZ          ZX
  in kB       1.17464    -1.46891     1.40865    -0.26068    -0.31737     0.14442

  Direction    XX          YY          ZZ          XY          YZ          ZX
  in kB       1.96108    -0.19314     4.46049    -0.02260     1.22978    -0.26592
```

There f_xx, f_yy and f_xy are 0.02, 0.24 and 0.04 N/m on the usual mesh, and 0.02, 0.24 and 0.04 on the finer. The largest change of a principal value is 0.00 N/m.

The error bar of this face's principal stresses, in N/m, is 0.155 for the last step and 0.001 for the mesh, which combine as √(0.155² + 0.001²) = 0.155. It leaves out the thickness and the held atoms.

By Tersoff and Hamann's rule, an STM's current follows the density of the states between the Fermi level and the bias, at the tip. The tip is set to follow the density that those states have on average 2.5 Å above the outermost atom, or 8 times their largest near 5 Å if that is more. From VASP's partial densities the program returned:

| States | Window on the slab's zero (eV) | Levels in it | Density followed (e/Å³) | Lowest and highest tip (Å) | Corrugation (Å) |
| --- | --- | --- | --- | --- | --- |
| filled | −1.78 to −1.28 | 34 | 9.33e−06 | −1.85 and 2.28 | at least 4.13 |
| empty | −1.28 to −0.78 | 20 | 1.04e−05 | −1.85 and 2.46 | at least 4.31 |

The tip is kept between −2.0 and 5 Å. An image that rests on few levels depends on the k-mesh.

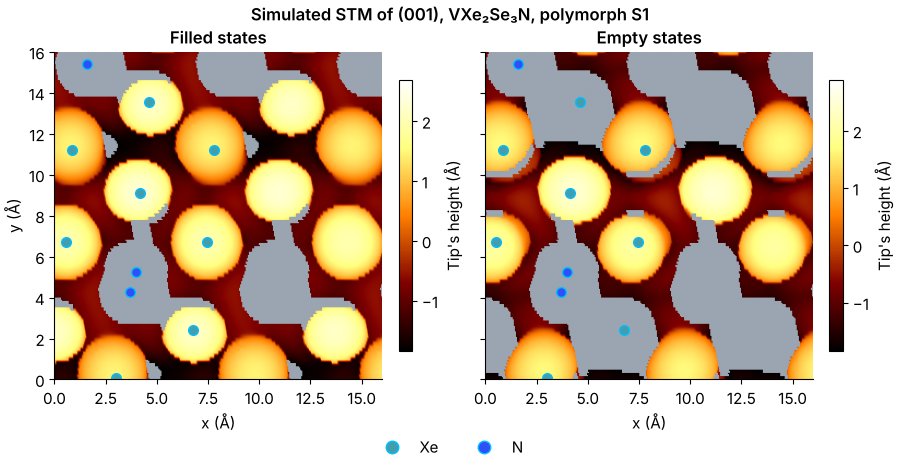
The (001) slab's upper side in a simulated constant-current STM, from its filled and empty states within 0.5 eV of the Fermi level. Heights are from the outermost atom, and the atoms within 1.2 Å of that are marked in the left half. In the grey areas the tip came within 1.5 Å of an atom, or within 0.15 Å of its lowest allowed height, before it reached that current, and gaps of under about 1 Å between such areas are grey too.

#### The (0 1 −1) face

The slab has 56 atoms in 1 repeat of the crystal, and as cut is 10.5 Å thick between its outermost atoms, with 14.6 Å of vacuum. Its surface cell is 6.908 by 24.713 Å at 95.2°, with an area of 170.03 Å², and its k-mesh is 5×2×1. The cut breaks 4 Se–Se bonds in each surface cell. For speed the projectors are applied in real space, here and in the crystal's run. Its two sides differ, so a dipole correction is applied, and the energy is the mean of the two. The 20 atoms nearest the middle are held.

The crystal itself is calculated first, in a cell with the same surface vectors and a 5×2×3 mesh, so that errors of the mesh cancel. VASP printed:

```
  FREE ENERGIE OF THE ION-ELECTRON SYSTEM (eV)
  ---------------------------------------------------
  free  energy   TOTEN  =      -922.48721007 eV

  energy  without entropy=     -922.43219021  energy(sigma->0) =     -922.45970014

 POSITION                                       TOTAL-FORCE (eV/Angst)
 -----------------------------------------------------------------------------------
     -0.02705     21.14556      8.51586        -0.002443     -0.000221     -0.001881
      2.76766     13.92659      7.73016        -0.001841      0.012580      0.011592
      3.28744     14.34092      8.60361        -0.005715     -0.007581     -0.023919
     -0.34721     21.98811      7.88911         0.000098     -0.007699     -0.008657
     -0.12654     17.24999      9.53710        -0.012219      0.020113     -0.018719
      3.29531     11.44481      5.46350        -0.001773      0.002555     -0.012247
      2.71389     11.26108      4.55066         0.001222      0.014044      0.003482
     -0.76175     17.91523      8.93806         0.005732     -0.018276      0.006684
      5.85746      7.27541      1.58886         0.072415     -0.164443     -0.095934
      3.95994      3.81699      3.07998         0.093779     -0.066194     -0.024579
      2.38871      7.28748      1.58188         0.115081     -0.228304     -0.059436
      1.99004      1.87688      8.99297         0.218099      0.170487      0.073657
      0.18757      5.36124      7.49995         0.126448     -0.003866      0.113901
     -1.36809      1.87768      9.00491        -0.430154      0.202513      0.023052
      3.92664      5.33378      7.50837        -0.052243      0.009410      0.020609
      0.78366      3.80311      3.08359        -0.147949     -0.028598     -0.098312
      2.31049      2.58665      4.66266         0.045164     -0.015122      0.137681
      3.76449      3.69389      9.57826         0.017523      0.118002      0.109155
      0.65868      9.09081      0.97055         0.031951      0.206152      0.166810
      2.03032      3.59227      6.99047         0.135265      0.029915     -0.165220
      2.39402      2.34780      1.88830         0.025106     -0.147990      0.024275
      2.04314      6.67623      8.68621        -0.008750      0.131779     -0.016115
     -1.13300      2.43283      4.26810         0.018177     -0.035523      0.023210
      0.27478      3.74635      9.58411         0.121121      0.046720     -0.028018
      4.13026      9.07686      0.98546         0.025558      0.213210      0.094587
      4.11548      5.43870      1.00193        -0.007718     -0.040787     -0.027101
      5.84557      2.48794      1.89040        -0.003001     -0.115022      0.019144
      4.13807      8.35545      3.16868        -0.002068      0.247023      0.029957
      3.76766      0.10927      9.60182        -0.028426     -0.278992     -0.125773
      2.40559      5.68560      3.64248        -0.079547     -0.047485      0.080640
      2.11209      6.71658      6.31016        -0.017356      0.037640      0.031908
      0.71225      5.42930      1.00770        -0.103925     -0.075185      0.033219
      3.74916      0.84046      7.42360         0.025794     -0.324803     -0.019605
      0.66859      8.34608      3.17593        -0.020188      0.262538     -0.039639
      0.31717      0.04055      9.60374        -0.032831     -0.165996     -0.128034
     -1.06224      5.57540      3.59947        -0.131083     -0.043910      0.181828
     -1.33951      6.59475      5.94572        -0.068062      0.080652     -0.099059
     -1.41502      3.47527      6.93630         0.088260      0.032829     -0.091897
      0.30116      0.78396      7.39617         0.050832     -0.247663      0.050358
     -1.41648      6.82487      8.69777        -0.034117      0.186821     -0.083278
     -0.04065     10.37902      6.82964        -0.001676     -0.000576     -0.003530
     -3.47777     21.00793      9.93578        -0.003014     -0.000617     -0.004480
     -0.92337     12.29281      2.99416         0.000806      0.008539     -0.002683
      2.32807     19.05759      2.77199        -0.001933      0.001123     -0.003699
     -1.27759     20.43139      0.78732        -0.004739     -0.001329     -0.005217
      1.17900     -1.13598      3.86836        -0.001662      0.008376     -0.007202
     -1.13751     16.41674      1.96218        -0.002326      0.002382     -0.003912
      2.61268     17.85938      7.10815         0.000580     -0.001038     -0.003872
     -0.05311     13.32138     10.04059        -0.003790      0.008544     -0.004235
      2.27487     23.24464      1.56935         0.000312      0.003680     -0.002894
      2.39687     12.64152      0.60967        -0.001249      0.006288     -0.007296
     -0.84037     15.12524      6.25918        -0.002541      0.002625     -0.002716
     -0.96969     19.36500      5.16430        -0.002534     -0.002458     -0.004687
      2.63757     22.00029      5.81524         0.000312     -0.005077     -0.005356
      2.48830     14.99350      3.94971        -0.003738      0.006474     -0.002182
      3.57663     10.46434      9.24218         0.000976      0.001739     -0.004362
 -----------------------------------------------------------------------------------
    total drift:                                0.072773     -0.095885      0.251563
```

Its 56 atoms have −922.4597 eV, or −16.47249 eV each, and its largest force is 0.476 eV/Å. Those leftover forces are taken off the slab's, and the work that they do is added back to its energy, so that only the face moves the atoms.

The slab's point 1:

```
       N       E                     dE             d eps       ncg     rms          rms(c)
DAV:   1    -0.918823387534E+03   -0.91882E+03   -0.10359E+01 10260   0.214E+01    0.100E+01
DAV:   2    -0.918591868286E+03    0.23152E+00   -0.66075E+00 11550   0.199E+01    0.119E+01
DAV:   3    -0.917710233401E+03    0.88163E+00   -0.13138E+00 11865   0.119E+01    0.376E+00
DAV:   4    -0.917791987448E+03   -0.81754E-01   -0.22630E-01 11670   0.215E+00    0.334E+00
DAV:   5    -0.917870810872E+03   -0.78823E-01   -0.10368E-01 12195   0.179E+00    0.318E+00
DAV:   6    -0.917984298422E+03   -0.11349E+00   -0.24331E-01 12210   0.261E+00    0.239E+00
DAV:   7    -0.918058462183E+03   -0.74164E-01   -0.22247E-01 12240   0.265E+00    0.161E+00
DAV:   8    -0.918084555923E+03   -0.26094E-01   -0.10406E-01 12390   0.168E+00    0.108E+00
DAV:   9    -0.918097622985E+03   -0.13067E-01   -0.57122E-02 12435   0.149E+00    0.649E-01
DAV:  10    -0.918104953004E+03   -0.73300E-02   -0.25425E-02 11790   0.792E-01    0.371E-01
DAV:  11    -0.918106099288E+03   -0.11463E-02   -0.80347E-03 12420   0.503E-01    0.262E-01
DAV:  12    -0.918106466779E+03   -0.36749E-03   -0.34248E-03 12660   0.332E-01    0.185E-01
DAV:  13    -0.918106710164E+03   -0.24338E-03   -0.18622E-03 12540   0.258E-01    0.110E-01
DAV:  14    -0.918106459116E+03    0.25105E-03   -0.16961E-03 12165   0.260E-01    0.783E-02
DAV:  15    -0.918106766645E+03   -0.30753E-03   -0.14686E-03 11565   0.132E-01    0.575E-02
DAV:  16    -0.918106877305E+03   -0.11066E-03   -0.37895E-04 11055   0.140E-01    0.511E-02
DAV:  17    -0.918106959168E+03   -0.81863E-04   -0.59113E-04 11490   0.142E-01    0.376E-02
DAV:  18    -0.918107161062E+03   -0.20189E-03   -0.51264E-04 10815   0.800E-02    0.274E-02
DAV:  19    -0.918107400439E+03   -0.23938E-03   -0.69306E-05  7125   0.734E-02    0.201E-02
DAV:  20    -0.918107577182E+03   -0.17674E-03   -0.21974E-04  9690   0.616E-02    0.164E-02
DAV:  21    -0.918107808494E+03   -0.23131E-03   -0.71581E-05  7620   0.542E-02    0.113E-02
DAV:  22    -0.918108050607E+03   -0.24211E-03   -0.12550E-04  8700   0.544E-02    0.833E-03
DAV:  23    -0.918108198955E+03   -0.14835E-03   -0.36703E-05  6360   0.443E-02    0.561E-03
DAV:  24    -0.918108313235E+03   -0.11428E-03   -0.48378E-05  6525   0.437E-02    0.415E-03
DAV:  25    -0.918108380211E+03   -0.66976E-04   -0.20673E-05  5745   0.422E-02    0.310E-03
DAV:  26    -0.918108441483E+03   -0.61272E-04   -0.17617E-05  5580   0.409E-02    0.236E-03
DAV:  27    -0.918108488291E+03   -0.46808E-04   -0.16181E-05  5490   0.389E-02    0.194E-03
DAV:  28    -0.918108529089E+03   -0.40798E-04   -0.14838E-05  5475   0.371E-02    0.128E-03
DAV:  29    -0.918108557254E+03   -0.28166E-04   -0.13065E-05  5250   0.345E-02    0.107E-03
DAV:  30    -0.918108573669E+03   -0.16415E-04   -0.10922E-05  4950   0.326E-02
   1 F= -.91810857E+03 E0= -.91808124E+03  d E =-.546597E-01  mag=    -2.5725

  FREE ENERGIE OF THE ION-ELECTRON SYSTEM (eV)
  ---------------------------------------------------
  free  energy   TOTEN  =      -918.10857367 eV

  energy  without entropy=     -918.05391392  energy(sigma->0) =     -918.08124380

 dipolmoment           0.000000      0.000000      0.038544 electrons x Angstroem

 POSITION                                       TOTAL-FORCE (eV/Angst)
 -----------------------------------------------------------------------------------
      3.13372     13.93109      9.46181        -0.784194      1.549668      0.028918
     -0.30252     21.68516      9.65646         1.121977     -0.827480     -1.213506
      0.34771     21.17898      8.91346        -1.086406      0.848448      1.193902
      2.60430     14.90456      9.50247         0.824796     -1.543740     -0.013454
     -0.44226     18.29050     10.66951         0.356280     -1.252512      0.113497
     -0.12654     17.24999     10.87138        -0.336723      1.195721     -0.225006
      0.49633      7.28493     17.25314         0.745763      1.655676     -0.435556
      0.95342      8.25791     16.97702        -0.810348     -1.636124      0.491484
      0.12485      5.28289      8.75968         0.295094     -0.030247      0.013135
      3.91092      5.25508      8.77635        -0.348359      0.026502     -0.003622
      1.98607      1.89618     10.34045         0.182057      0.159070     -0.143279
      5.53200      1.86701     10.37061        -0.300100      0.254352     -0.091084
      0.25355      4.00457     13.56643         0.047987     -0.148203     -0.138387
      3.72230      3.99250     13.57340         0.220742     -0.559348     -0.021610
      1.78730      0.53681     15.08434         0.289192     -0.076822     -0.202757
      5.59100      0.54614     15.11518        -0.367809      0.070407     -0.320952
      5.48935      6.03849      7.06086         0.027167      0.319985      0.046475
      2.06064      6.59415      7.51597        -0.055664      0.106290      0.148285
      5.46710      3.34728      8.24392         0.084999      0.059256     -0.016308
      1.99668      3.52156      8.24320         0.030968      0.108591      0.050681
      0.29937      0.84083      8.73593         0.062778     -0.350130      0.186349
      3.73971      0.87834      8.77354         0.003411     -0.400056      0.024458
      2.01013      6.73240      9.82313         0.012410      0.054853     -0.165472
      5.45946      6.51455     10.23908         0.033746      0.030002     -0.364855
      3.76449      3.69389     10.91254        -0.115745      0.094488      0.079219
      0.27478      3.74635     10.91839         0.119978     -0.008100     -0.000869
      3.76766      0.10927     10.93610        -0.126584     -0.276375     -0.033306
      0.31717      0.04055     10.93801         0.005459     -0.207059     -0.072301
      5.43193      5.80790     12.95509         0.066526      0.179621      0.328367
      1.99510      5.79395     12.97000         0.025538      0.163801      0.023457
      1.98032      2.15580     12.98648        -0.046776     -0.129323     -0.024900
      5.48550      2.14639     12.99224        -0.097799     -0.170425      0.092435
     -1.96128     23.67757     13.87284         0.001671      0.287074     -0.014483
      1.49027     23.81770     13.87494         0.044974     -0.127515      0.494743
      2.01476      5.03203     15.13756        -0.036046      0.315468      0.025527
      5.43065      4.95287     15.18885        -0.026298      0.344796      0.028110
      3.71633      2.30265     15.64249        -0.042761      0.038577      0.022383
      0.28219      2.46617     15.65844        -0.073417      0.213072      0.054156
      1.42249     23.74139     16.20359         0.065998     -0.079165     -0.138195
     -2.02784     24.45248     16.88404         0.083035     -0.396342      0.086135
     -0.76495     15.35101      7.80278         0.017677      0.012570     -0.077131
     -0.06051      9.99697      8.16586         0.019947      0.019898     -0.008110
      2.74422     18.25182      8.24789         0.028494      0.010457     -0.038645
      3.57663     10.46434     10.57646         0.012873     -0.030475      0.012491
      3.43063     21.00793     11.27006        -0.015767      0.022892      0.008191
     -0.05311     13.32138     11.37487        -0.020408     -0.026613      0.031412
      0.26172      9.35861     12.59422        -0.017170     -0.000779     -0.022920
      3.49565     17.14848     12.77186        -0.040397     -0.006400     -0.022696
      0.13971     19.96173     13.55389        -0.041487      0.081576      0.076847
      3.63574     13.13384     13.94672        -0.029593      0.013251      0.005158
      0.05725     15.86641     14.80304         0.000555      0.015719      0.015373
      3.79539      8.94138     14.81996         0.003422      0.042580      0.064195
      3.58448     20.41683     15.68157         0.038029     -0.009929      0.038649
      0.29884     11.79647     15.97310        -0.040659      0.007666      0.042118
      3.50227     16.28576     17.31842         0.005239      0.005865     -0.009212
      0.18443     19.35665     17.93540        -0.018275     -0.015031     -0.007534
 -----------------------------------------------------------------------------------
    total drift:                                0.043321     -0.043367     -0.025412
```

The slab's point 2:

```
       N       E                     dE             d eps       ncg     rms          rms(c)
DAV:   1    -0.895116260620E+03   -0.89512E+03   -0.29056E+03  9540   0.237E+02    0.112E+01
DAV:   2    -0.917659694996E+03   -0.22543E+02   -0.21743E+02 11775   0.626E+01    0.852E+00
DAV:   3    -0.918708471586E+03   -0.10488E+01   -0.10573E+01 12165   0.181E+01    0.750E+00
DAV:   4    -0.918643658736E+03    0.64813E-01   -0.75086E-01 12705   0.520E+00    0.657E+00
DAV:   5    -0.918324433877E+03    0.31922E+00   -0.12287E+00 11655   0.461E+00    0.247E+00
DAV:   6    -0.918350993714E+03   -0.26560E-01   -0.24931E-01 12015   0.277E+00    0.164E+00
DAV:   7    -0.918345519248E+03    0.54745E-02   -0.35421E-02 12510   0.135E+00    0.107E+00
DAV:   8    -0.918346836255E+03   -0.13170E-02   -0.25954E-02 12030   0.811E-01    0.640E-01
DAV:   9    -0.918347600807E+03   -0.76455E-03   -0.68841E-03 12420   0.557E-01    0.463E-01
DAV:  10    -0.918349148054E+03   -0.15472E-02   -0.93196E-03 12060   0.478E-01    0.225E-01
DAV:  11    -0.918350483935E+03   -0.13359E-02   -0.32538E-03 12570   0.260E-01    0.193E-01
DAV:  12    -0.918351600951E+03   -0.11170E-02   -0.10787E-03 11895   0.183E-01    0.162E-01
DAV:  13    -0.918352730957E+03   -0.11300E-02   -0.16246E-03 11700   0.217E-01    0.125E-01
DAV:  14    -0.918353247890E+03   -0.51693E-03   -0.80490E-04 12225   0.156E-01    0.984E-02
DAV:  15    -0.918353939995E+03   -0.69210E-03   -0.14776E-03 11430   0.232E-01    0.677E-02
DAV:  16    -0.918354175918E+03   -0.23592E-03   -0.68093E-04 11955   0.120E-01    0.512E-02
DAV:  17    -0.918354307780E+03   -0.13186E-03   -0.89410E-05  7875   0.672E-02    0.395E-02
DAV:  18    -0.918354436832E+03   -0.12905E-03   -0.18905E-04  9915   0.650E-02    0.309E-02
DAV:  19    -0.918354522686E+03   -0.85854E-04   -0.75313E-05  6435   0.503E-02    0.271E-02
DAV:  20    -0.918354637973E+03   -0.11529E-03   -0.97876E-05  7635   0.641E-02    0.222E-02
DAV:  21    -0.918354696129E+03   -0.58156E-04   -0.14642E-04  8070   0.589E-02    0.190E-02
DAV:  22    -0.918354755867E+03   -0.59739E-04   -0.75075E-05  6870   0.482E-02    0.165E-02
DAV:  23    -0.918354800916E+03   -0.45048E-04   -0.58073E-05  6600   0.543E-02    0.144E-02
DAV:  24    -0.918354832056E+03   -0.31140E-04   -0.10142E-04  7530   0.475E-02    0.136E-02
DAV:  25    -0.918354837903E+03   -0.58470E-05   -0.32366E-05  5850   0.370E-02
   1 F= -.91835484E+03 E0= -.91832859E+03  d E =-.525000E-01  mag=    -2.3828

  FREE ENERGIE OF THE ION-ELECTRON SYSTEM (eV)
  ---------------------------------------------------
  free  energy   TOTEN  =      -918.35483790 eV

  energy  without entropy=     -918.30233792  energy(sigma->0) =     -918.32858791

 dipolmoment           0.000000      0.000000      0.016755 electrons x Angstroem
```

The slab's point 3:

```
       N       E                     dE             d eps       ncg     rms          rms(c)
DAV:   1    -0.894102444703E+03   -0.89410E+03   -0.28059E+03  9870   0.253E+02    0.117E+01
DAV:   2    -0.917898842249E+03   -0.23796E+02   -0.22825E+02 11670   0.574E+01    0.888E+00
DAV:   3    -0.919005783400E+03   -0.11069E+01   -0.10976E+01 12465   0.162E+01    0.769E+00
DAV:   4    -0.918908468408E+03    0.97315E-01   -0.82633E-01 12795   0.515E+00    0.650E+00
DAV:   5    -0.918638866993E+03    0.26960E+00   -0.13301E+00 11820   0.500E+00    0.238E+00
DAV:   6    -0.918669381003E+03   -0.30514E-01   -0.22980E-01 12060   0.243E+00    0.173E+00
DAV:   7    -0.918668364175E+03    0.10168E-02   -0.41584E-02 12510   0.150E+00    0.119E+00
DAV:   8    -0.918678778880E+03   -0.10415E-01   -0.29265E-02 12330   0.970E-01    0.841E-01
DAV:   9    -0.918687542326E+03   -0.87634E-02   -0.12438E-02 12390   0.667E-01    0.671E-01
DAV:  10    -0.918698223441E+03   -0.10681E-01   -0.12881E-02 12375   0.742E-01    0.514E-01
DAV:  11    -0.918705559226E+03   -0.73358E-02   -0.75876E-03 12735   0.502E-01    0.471E-01
DAV:  12    -0.918714380419E+03   -0.88212E-02   -0.94191E-03 12195   0.727E-01    0.348E-01
DAV:  13    -0.918718296973E+03   -0.39166E-02   -0.84669E-03 12390   0.541E-01    0.254E-01
DAV:  14    -0.918720694144E+03   -0.23972E-02   -0.43104E-03 12090   0.413E-01    0.175E-01
DAV:  15    -0.918722051917E+03   -0.13578E-02   -0.26893E-03 12180   0.277E-01    0.137E-01
DAV:  16    -0.918722903274E+03   -0.85136E-03   -0.12966E-03 12270   0.223E-01    0.911E-02
DAV:  17    -0.918723544563E+03   -0.64129E-03   -0.68000E-04 11775   0.143E-01    0.632E-02
DAV:  18    -0.918723830168E+03   -0.28560E-03   -0.17876E-04  9465   0.839E-02    0.509E-02
DAV:  19    -0.918724033671E+03   -0.20350E-03   -0.22365E-04 10185   0.918E-02    0.365E-02
DAV:  20    -0.918724185171E+03   -0.15150E-03   -0.19518E-04  9450   0.806E-02    0.303E-02
DAV:  21    -0.918724287801E+03   -0.10263E-03   -0.97716E-05  8310   0.584E-02    0.240E-02
DAV:  22    -0.918724352832E+03   -0.65031E-04   -0.54233E-05  7455   0.470E-02    0.219E-02
DAV:  23    -0.918724404890E+03   -0.52058E-04   -0.80496E-05  7695   0.581E-02    0.176E-02
DAV:  24    -0.918724423374E+03   -0.18484E-04   -0.76114E-05  7980   0.440E-02    0.136E-02
DAV:  25    -0.918724441064E+03   -0.17690E-04   -0.41205E-05  6930   0.485E-02    0.117E-02
DAV:  26    -0.918724447230E+03   -0.61665E-05   -0.56014E-05  7245   0.408E-02
   1 F= -.91872445E+03 E0= -.91871598E+03  d E =-.169314E-01  mag=    -3.6618

  FREE ENERGIE OF THE ION-ELECTRON SYSTEM (eV)
  ---------------------------------------------------
  free  energy   TOTEN  =      -918.72444723 eV

  energy  without entropy=     -918.70751580  energy(sigma->0) =     -918.71598151

 dipolmoment           0.000000      0.000000     -0.077074 electrons x Angstroem
```

The slab's point 4, which is its lowest:

```
       N       E                     dE             d eps       ncg     rms          rms(c)
DAV:   1    -0.919148844794E+03   -0.91915E+03   -0.43522E-05  6420   0.459E-02    0.400E-01
DAV:   2    -0.919151482092E+03   -0.26373E-02   -0.66256E-03 10845   0.463E-01    0.300E-01
DAV:   3    -0.919153426618E+03   -0.19445E-02   -0.41650E-03 10845   0.218E-01    0.291E-01
DAV:   4    -0.919156694975E+03   -0.32684E-02   -0.48831E-03 10770   0.171E-01    0.275E-01
DAV:   5    -0.919160623593E+03   -0.39286E-02   -0.79549E-03 10590   0.202E-01    0.261E-01
DAV:   6    -0.919162710369E+03   -0.20868E-02   -0.36934E-03 11235   0.186E-01    0.237E-01
DAV:   7    -0.919164944882E+03   -0.22345E-02   -0.54900E-03 11010   0.269E-01    0.193E-01
DAV:   8    -0.919166695840E+03   -0.17510E-02   -0.53658E-03 11490   0.298E-01    0.156E-01
DAV:   9    -0.919167599607E+03   -0.90377E-03   -0.10643E-02 11325   0.404E-01    0.117E-01
DAV:  10    -0.919168408938E+03   -0.80933E-03   -0.48580E-03 11640   0.300E-01    0.850E-02
DAV:  11    -0.919168967591E+03   -0.55865E-03   -0.16730E-03 11130   0.130E-01    0.596E-02
DAV:  12    -0.919169101675E+03   -0.13408E-03   -0.31422E-04 10725   0.814E-02    0.458E-02
DAV:  13    -0.919169273209E+03   -0.17153E-03   -0.52775E-04 10305   0.124E-01    0.309E-02
DAV:  14    -0.919169332893E+03   -0.59683E-04   -0.27663E-04 10185   0.670E-02    0.257E-02
DAV:  15    -0.919169430273E+03   -0.97380E-04   -0.11239E-04  8265   0.527E-02    0.161E-02
DAV:  16    -0.919169462546E+03   -0.32274E-04   -0.54726E-05  7230   0.404E-02    0.116E-02
DAV:  17    -0.919169477782E+03   -0.15236E-04   -0.50189E-05  6435   0.381E-02
   1 F= -.91916948E+03 E0= -.91915412E+03  d E =-.307125E-01  mag=    -5.4799

  FREE ENERGIE OF THE ION-ELECTRON SYSTEM (eV)
  ---------------------------------------------------
  free  energy   TOTEN  =      -919.16947778 eV

  energy  without entropy=     -919.13876531  energy(sigma->0) =     -919.15412155

 dipolmoment           0.000000      0.000000      0.001505 electrons x Angstroem

 POSITION                                       TOTAL-FORCE (eV/Angst)
 -----------------------------------------------------------------------------------
      2.93372     13.93652      9.26010         0.242303     -1.541410     -0.688902
     -0.10252     21.48516      9.80297         0.204910     -0.065504     -0.755333
      0.14771     21.37898      8.73432        -0.193201      0.083439      0.765729
      2.80430     14.93507      9.66973        -0.173662      1.536003      0.660247
     -0.64226     17.90720     10.15663         0.167835     -0.156055      0.210025
     -0.12654     17.24999     10.87138        -0.127851      0.184993     -0.202013
      0.69633      7.33998     17.05314        -0.049413      0.845012      0.189851
      0.75342      8.43417     17.17702        -0.027272     -0.806963     -0.093978
      0.20612      5.23919      8.79861         0.316753     -0.681781      0.203033
      3.76881      5.20404      8.81510        -0.156195     -0.626851     -0.057897
      1.95876      1.89823     10.31783         0.458746      0.161119      0.027835
      5.55017      1.88369     10.33150        -0.629927      0.127012     -0.038435
      0.25355      4.00457     13.56643         0.125699     -0.222688      0.108589
      3.72230      3.99250     13.57340         0.213555     -0.333850     -0.070098
      2.06752      0.70390     15.04645        -0.556762     -0.140134      0.041442
      5.40066      0.70398     15.06100         0.476680     -0.565371     -0.200603
      5.45898      6.47060      7.44423        -0.143507      0.524216      0.771463
      2.00953      6.63221      7.54801        -0.008783      0.101012      0.296126
      5.46003      3.38943      8.18635         0.060401      0.307094     -0.018920
      1.94708      3.45848      8.20145         0.171265      0.210445     -0.056079
      0.28752      0.74564      8.74522         0.039221     -0.217797      0.021504
      3.73473      0.86306      8.77893         0.027137     -0.334944     -0.087771
      1.98340      6.74491      9.87865         0.036494      0.216351     -0.287448
      5.43447      6.54536     10.12809        -0.018221      0.578666     -0.870109
      3.76449      3.69389     10.91254        -0.273480     -0.046223     -0.054045
      0.27478      3.74635     10.91839         0.133717      0.025889     -0.143399
      3.76766      0.10927     10.93610        -0.079200     -0.153079     -0.061834
      0.31717      0.04055     10.93801         0.008884     -0.106425     -0.015115
      5.43193      5.80790     12.95509        -0.001614      0.111061      0.233878
      1.99510      5.79395     12.97000         0.043036      0.265886     -0.149137
      1.98032      2.15580     12.98648         0.100241      0.158602     -0.158201
      5.48550      2.14639     12.99224        -0.160299      0.155798     -0.233612
     -1.96128     23.67757     13.87284         0.146032      0.242984      1.660985
      1.49027     23.81770     13.87494         0.026044     -0.439659     -0.306556
      2.01230      5.05015     15.12853        -0.049778      0.316238      0.043434
      5.44555      5.02384     15.18246         0.026153      0.287619     -0.310741
      3.74786      2.46832     15.71010        -0.250375     -0.130599      0.412627
      0.30517      2.40476     15.65307        -0.007696     -0.084693      0.235870
      1.49622     23.67182     16.16748        -0.033020      0.046623      0.335897
     -1.94764     23.85248     16.32263         0.092704      0.126664     -1.326775
     -0.53844     15.31238      7.46867        -0.008737     -0.031822     -0.016650
      0.11528     10.27106      8.19355         0.002712      0.028164     -0.009310
      2.86111     18.25022      8.13217        -0.006647      0.012066     -0.017941
      3.57663     10.46434     10.57646         0.061080     -0.007882      0.005672
      3.43063     21.00793     11.27006         0.001324      0.004670     -0.011102
     -0.05311     13.32138     11.37487        -0.023784      0.016819      0.006698
      0.26172      9.35861     12.59422        -0.014917      0.027866      0.036543
      3.49565     17.14848     12.77186        -0.017964     -0.008511     -0.019895
      0.13971     19.96173     13.55389        -0.059898      0.009546     -0.022906
      3.63574     13.13384     13.94672        -0.058836      0.004126      0.014330
      0.08306     15.92071     14.84689        -0.003615     -0.001688     -0.001795
      3.85534      9.01179     15.05439        -0.029715      0.000212      0.020113
      3.57536     20.13059     15.78391        -0.004976      0.006464     -0.012854
      0.18970     11.89821     16.13768        -0.004304      0.019120     -0.011846
      3.55168     16.19754     17.34158        -0.002948     -0.027809      0.003083
      0.13122     19.15815     17.95233        -0.006334     -0.010039      0.006322
 -----------------------------------------------------------------------------------
    total drift:                                0.045308      0.039263      0.054222

 magnetization (x)

# of ion       s       p       d       f       tot
--------------------------------------------------
    1       -0.000  -0.000  -0.000   0.000  -0.000
    2        0.000   0.000   0.000   0.000   0.000
    3        0.000   0.000  -0.000   0.000   0.000
    4        0.000   0.000   0.000   0.000   0.000
    5       -0.000  -0.000  -0.000   0.000  -0.000
    6       -0.000  -0.000  -0.000   0.000  -0.000
    7       -0.001  -0.001  -0.000   0.000  -0.001
    8       -0.000  -0.001   0.000   0.000  -0.001
    9       -0.008  -0.008  -1.147   0.000  -1.162
   10       -0.009  -0.009  -1.276   0.000  -1.293
   11        0.006   0.009   1.232  -0.000   1.246
   12       -0.007  -0.010  -1.227   0.000  -1.244
   13       -0.007  -0.010  -1.233   0.000  -1.249
   14        0.005   0.008   1.187  -0.000   1.200
   15       -0.009  -0.010  -1.277   0.000  -1.296
   16       -0.010  -0.011  -1.619   0.000  -1.640
   17       -0.001   0.029  -0.005   0.000   0.023
   18        0.001   0.110  -0.004   0.000   0.108
   19        0.001   0.150  -0.004   0.000   0.147
   20       -0.001   0.037  -0.003   0.000   0.033
   21        0.001  -0.003   0.000   0.000  -0.002
   22        0.001   0.005   0.001   0.000   0.006
   23        0.001   0.060  -0.003   0.000   0.059
   24       -0.001  -0.049  -0.005   0.000  -0.054
   25       -0.001   0.001  -0.001   0.000  -0.000
   26        0.004   0.060  -0.002   0.000   0.062
   27       -0.001  -0.002  -0.000   0.000  -0.003
   28       -0.002   0.004  -0.001   0.000   0.001
   29       -0.009   0.006  -0.004   0.000  -0.008
   30       -0.000   0.000   0.000   0.000   0.000
   31       -0.001  -0.001  -0.001   0.000  -0.003
   32        0.004   0.058  -0.003   0.000   0.058
   33        0.000   0.037  -0.002   0.000   0.036
   34        0.001   0.055  -0.003   0.000   0.053
   35        0.001   0.003   0.000   0.000   0.004
   36        0.000  -0.054   0.000   0.000  -0.054
   37       -0.002   0.022  -0.005   0.000   0.014
   38        0.001   0.153  -0.005   0.000   0.148
   39        0.001   0.093  -0.004   0.000   0.090
   40        0.001   0.119  -0.003   0.000   0.117
   41        0.000   0.000  -0.000  -0.000   0.000
   42       -0.000   0.001  -0.000   0.000   0.000
   43        0.000   0.000  -0.000  -0.000   0.000
   44        0.000   0.000  -0.000   0.000   0.000
   45       -0.000  -0.001  -0.000  -0.000  -0.002
   46       -0.000  -0.000  -0.000  -0.000  -0.000
   47       -0.000  -0.001  -0.000  -0.000  -0.002
   48       -0.000  -0.000  -0.000  -0.000  -0.000
   49       -0.000   0.000  -0.000   0.000   0.000
   50        0.000   0.000   0.000   0.000   0.000
   51       -0.000  -0.000  -0.000   0.000  -0.000
   52        0.000   0.001   0.000   0.000   0.001
   53        0.000   0.001   0.000   0.000   0.001
   54       -0.000  -0.000   0.000   0.000  -0.000
   55       -0.000  -0.000  -0.000  -0.000  -0.000
   56        0.000   0.000   0.000   0.000   0.000
--------------------------------------------------
tot         -0.037   0.849  -5.414   0.001  -4.601
```

The whole job in r²SCAN+rVV10+U, with the crystal's run, took 378 minutes on a machine with 60 CPU cores. For each point the relaxation's driver returned the following. Its force is the largest on a free atom, after the crystal's are taken off.

| Point | Energy (eV) | Work added back (eV) | Largest force (eV/Å) | Surface energy (J/m²) | Expected further fall (J/m²) | Electronic cycles |
| --- | --- | --- | --- | --- | --- | --- |
| 1 | −918.0812 | −0.1243 | 1.892 | 0.2004 | 0.0671 | 30 |
| 2 | −918.3286 | −0.1197 | 0.741 | 0.1890 | 0.0692 | 25 |
| 3 | −918.7160 | −0.0836 | 1.606 | 0.1724 | 0.0937 | 26 |
| 4 | −919.1541 | −0.0604 | 1.719 | 0.1529 | 0.1176 | 17 |

At the lowest point, γ = (E_slab + W − N e_crystal)/2A = (−919.1541 + (−0.0604) − 56 × (−16.47249))/(2 × 170.03) = 0.00954 eV/Å², or 0.153 J/m². PET-OMat gave −0.011. The largest force on a held atom is 1.69 eV/Å. The relaxation was stopped before it finished, and a further step is expected to gain 0.118 J/m², so this is an upper bound.

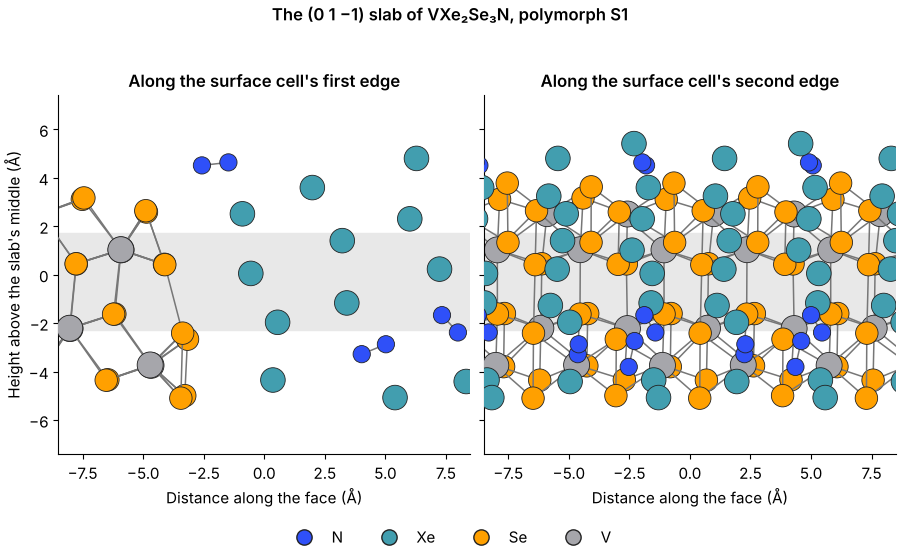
The (0 1 −1) slab at its lowest point in DFT, seen edge on from two directions, with vacuum above and below. The grey band spans the atoms that were held where the crystal has them.

Once relaxed it has Xe outermost on top and Se and Xe below. The atom that moved most is N 3, by 1.15 Å. The atoms are numbered in the order of VASP's output. In the table x and y lie in the face and z is the height above the slab's middle, all in Å. The move is from the atom's place in the crystal, and a positive outward move is away from the middle. Neighbours are counted out to the bonds' cutoffs.

| Atom | x | y | z | Move | Outward | Neighbours in the crystal, as cut and relaxed |
| --- | --- | --- | --- | --- | --- | --- |
| N 1 | 2.934 | 13.937 | −3.280 | 0.257 | −0.196 | 1, 1, 1 |
| N 2 | −0.103 | 21.485 | −2.737 | 0.805 | −0.580 | 1, 1, 1 |
| N 3 | 0.148 | 21.379 | −3.806 | 1.153 | +1.116 | 1, 1, 1 |
| N 4 | 2.804 | 14.935 | −2.870 | 0.811 | +0.268 | 1, 1, 1 |
| N 5 | −0.642 | 17.907 | −2.383 | 0.167 | +0.116 | 1, 1, 1 |
| N 6 | −0.127 | 17.250 | −1.669 | held |  | 1, 1, 1 |
| N 7 | 0.696 | 7.340 | 4.513 | 0.830 | +0.518 | 1, 1, 1 |
| N 8 | 0.753 | 8.434 | 4.637 | 0.559 | −0.271 | 1, 1, 1 |
| V 9 | 0.206 | 5.239 | −3.741 | 0.128 | +0.036 | 7, 7, 7 |
| V 10 | 3.769 | 5.204 | −3.725 | 0.206 | +0.028 | 7, 7, 7 |
| V 11 | 1.959 | 1.898 | −2.222 | 0.039 | +0.009 | 8, 8, 8 |
| V 12 | 5.550 | 1.884 | −2.208 | 0.014 | +0.008 | 8, 8, 8 |
| V 13 | 0.254 | 4.005 | 1.027 | held |  | 8, 8, 8 |
| V 14 | 3.722 | 3.993 | 1.034 | held |  | 8, 8, 8 |
| V 15 | 2.068 | 0.704 | 2.507 | 0.297 | −0.018 | 7, 7, 7 |
| V 16 | 5.401 | 0.704 | 2.521 | 0.241 | −0.007 | 7, 7, 7 |
| Se 17 | 5.459 | 6.471 | −5.096 | 0.233 | −0.164 | 4, 3, 3 |
| Se 18 | 2.010 | 6.632 | −4.992 | 0.164 | +0.096 | 4, 3, 3 |
| Se 19 | 5.460 | 3.389 | −4.354 | 0.125 | +0.084 | 4, 3, 3 |
| Se 20 | 1.947 | 3.458 | −4.338 | 0.200 | +0.123 | 4, 3, 3 |
| Se 21 | 0.288 | 0.746 | −3.795 | 0.043 | −0.015 | 3, 3, 3 |
| Se 22 | 3.735 | 0.863 | −3.761 | 0.034 | −0.021 | 3, 3, 3 |
| Se 23 | 1.983 | 6.745 | −2.661 | 0.169 | +0.142 | 3, 3, 3 |
| Se 24 | 5.434 | 6.545 | −2.412 | 0.301 | −0.096 | 3, 3, 4 |
| Se 25 | 3.764 | 3.694 | −1.627 | held |  | 4, 4, 4 |
| Se 26 | 0.275 | 3.746 | −1.621 | held |  | 4, 4, 4 |
| Se 27 | 3.768 | 0.109 | −1.604 | held |  | 3, 3, 3 |
| Se 28 | 0.317 | 0.041 | −1.602 | held |  | 3, 3, 3 |
| Se 29 | 5.432 | 5.808 | 0.415 | held |  | 3, 3, 4 |
| Se 30 | 1.995 | 5.794 | 0.430 | held |  | 3, 3, 3 |
| Se 31 | 1.980 | 2.156 | 0.447 | held |  | 4, 4, 4 |
| Se 32 | 5.486 | 2.146 | 0.452 | held |  | 4, 4, 4 |
| Se 33 | −1.961 | 23.678 | 1.333 | held |  | 3, 3, 3 |
| Se 34 | 1.490 | 23.818 | 1.335 | held |  | 3, 3, 3 |
| Se 35 | 2.012 | 5.050 | 2.589 | 0.035 | −0.025 | 3, 3, 3 |
| Se 36 | 5.446 | 5.024 | 2.643 | 0.045 | +0.022 | 3, 3, 3 |
| Se 37 | 3.748 | 2.468 | 3.170 | 0.219 | +0.126 | 4, 3, 3 |
| Se 38 | 0.305 | 2.405 | 3.113 | 0.043 | +0.026 | 4, 3, 3 |
| Se 39 | 1.496 | 23.672 | 3.628 | 0.146 | −0.085 | 4, 3, 3 |
| Se 40 | −1.948 | 23.852 | 3.783 | 0.345 | −0.325 | 4, 3, 3 |
| Xe 41 | −0.538 | 15.312 | −5.071 | 0.377 | +0.125 | 0, 0, 0 |
| Xe 42 | 0.115 | 10.271 | −4.346 | 0.192 | −0.030 | 0, 0, 0 |
| Xe 43 | 2.861 | 18.250 | −4.408 | 0.557 | +0.310 | 0, 0, 0 |
| Xe 44 | 3.577 | 10.464 | −1.963 | held |  | 0, 0, 0 |
| Xe 45 | 3.431 | 21.008 | −1.270 | held |  | 0, 0, 0 |
| Xe 46 | −0.053 | 13.321 | −1.165 | held |  | 0, 0, 0 |
| Xe 47 | 0.262 | 9.359 | 0.054 | held |  | 0, 0, 0 |
| Xe 48 | 3.496 | 17.148 | 0.232 | held |  | 0, 0, 0 |
| Xe 49 | 0.140 | 19.962 | 1.014 | held |  | 0, 0, 0 |
| Xe 50 | 3.636 | 13.134 | 1.407 | held |  | 0, 0, 0 |
| Xe 51 | 0.083 | 15.921 | 2.307 | 0.204 | +0.090 | 0, 0, 0 |
| Xe 52 | 3.855 | 9.012 | 2.515 | 0.076 | +0.076 | 0, 0, 0 |
| Xe 53 | 3.575 | 20.131 | 3.244 | 0.183 | −0.069 | 0, 0, 0 |
| Xe 54 | 0.190 | 11.898 | 3.598 | 0.321 | +0.203 | 0, 0, 0 |
| Xe 55 | 3.552 | 16.198 | 4.802 | 0.338 | +0.193 | 0, 0, 0 |
| Xe 56 | 0.131 | 19.158 | 5.412 | 0.596 | +0.153 | 0, 0, 0 |

These are the cut slab's bonds that have an atom within 2 Å of the outermost ones, with the same pairs of atoms after relaxing.

| Bond | Count | Mean and range as cut (Å) | Relaxed (Å) |
| --- | --- | --- | --- |
| N–N | 3 | 1.098 (1.10) | 1.097 (1.09 to 1.10) |
| Se–Se | 6 | 2.489 (2.30 to 2.79) | 2.393 (2.29 to 2.69) |
| V–Se | 24 | 2.577 (2.47 to 2.65) | 2.575 (2.47 to 2.64) |

No surface stress is taken from this slab, since a held atom is under more than 0.5 eV/Å or has lost a neighbour.

### What the slabs give

| Face | DFT (J/m²) | PET-OMat (J/m²) | Ratio | 2γ in DFT (meV/Å²) |
| --- | --- | --- | --- | --- |
| (001) | 0.071 | −0.030 |  | 8.9 |
| (0 1 −1) | 0.153 | −0.011 |  | 19.1 |

The errors of (001) in J/m² are 0.159 for further relaxation and 0.000 for the mesh, which combine as √(0.159² + 0.000²) = 0.159. The errors of (0 1 −1) in J/m² are 0.118 for further relaxation and 0.000 for the mesh, which combine as √(0.118² + 0.000²) = 0.118. The mesh's was found on (001), and is taken for every face. The error bars cover further relaxation and the mesh. They don't cover the thickness, any difference between the slab's and the crystal's filling of the orbitals or the functional's own error.

The least work that parts the crystal along (001) is that of making two faces, 2γ = 0.142 J/m², or less once the slab is fully relaxed. Since that cut breaks no bond of the first shells, it is also the energy of peeling thick flakes apart there.

### Result

Of the 2 faces calculated in r²SCAN+rVV10+U, the lowest is (001) at 0.07 ± 0.16 J/m², with Xe and N outermost. Its cut breaks no bond of the crystal's first shells. Making two such faces takes at most 2γ = 0.14 J/m², or 9 meV/Å². Next comes (0 1 −1) at 0.15 ± 0.12 J/m². Within the error bars (001) ties with (0 1 −1). PET-OMat gives −0.03 and −0.01 for these. The error bars cover further relaxation and the mesh. They don't cover the thickness, any difference between the slab's and the crystal's filling of the orbitals or the functional's own error. In PET-OMat the 11 faces run from −0.03 to 0.21 J/m².

### Limits

The faces are clean, in vacuum and at 0 K, and have the crystal's own composition. A rearrangement that one shake missed, a reconstruction in a larger cell, another termination or adsorbed molecules could lower them. The relaxation of (001) ended with forces of up to 1.98 eV/Å. Its next step was expected to gain 0.159 J/m², and later ones could gain more. The relaxation of (0 1 −1) ended with forces of up to 1.72 eV/Å. Its next step was expected to gain 0.118 J/m², and later ones could gain more. The two sides of (001) differ, so its energy is their mean. The two sides of (0 1 −1) differ, so its energy is their mean. In PET-OMat an atom moves over 2 Å on (100), which may be a reaction. DFT didn't check that, and the ranking depends on it. In PET-OMat the crystal itself gains by a distortion that fits the cell of (001), (012), (0 1 −1), (0 1 −3) and (0 1 −2), enough to make over a tenth of those energies. PET-OMat's γ is far from DFT's, so its ranking, its choice of cuts and the shape are unreliable, and no error bar covers that. No equilibrium shape is given, since a face has under 0.02 J/m² in PET-OMat, which then can't rank them.

Further known sources of error: an incomplete relaxation.

